# Simulated properties of RbMg2Tl4HgI10, polymorph S253

The nominal charges in RbMg2Tl4HgI10 are Rb +1, Mg +2, Tl +1, Hg +1 and I -1. A structure search gave the polymorphs and their orderings their names. “The learned potential” is the interatomic potential of that search. Our DFT code, like VASP, is a plane-wave DFT code. These logs supplement a report on the compound, whose other calculations supply the inputs that aren't derived here.

S253, an ordered state, as relaxed in r²SCAN+rVV10 with no U, in fractional coordinates:
Pm; a 10.418, b 13.493, c 10.432, α 90.0, β 103.5, γ 90.0
Rb 2c 0.136 0.744 0.809
Mg 1a 0.880 0.000 0.562
Mg 1a 0.392 0.000 0.077
Mg 1b 0.869 0.500 0.555
Mg 1b 0.387 0.500 0.068
Tl 2c 0.587 0.741 0.354
Tl 1b 0.012 0.500 0.204
Tl 1a 0.494 0.000 0.688
Tl 2c 0.614 0.638 0.803
Tl 2c 0.137 0.148 0.326
Hg 2c 0.779 0.096 0.964
I 1a 0.149 0.000 0.628
I 1b 0.653 0.500 0.125
I 2c 0.969 0.340 0.453
I 2c 0.486 0.165 0.977
I 1a 0.125 0.000 0.018
I 1b 0.598 0.500 0.505
I 2c 0.779 0.838 0.663
I 2c 0.279 0.657 0.172
I 1b 0.933 0.500 0.823
I 1a 0.448 0.000 0.345
I 1b 0.325 0.500 0.799
I 1a 0.830 0.000 0.298
I 2c 0.385 0.241 0.572
I 2c 0.895 0.731 0.058
Rb has 10 I at 3.85–4.10 Å; Mg has 4 I at 2.68–2.75 Å; Tl has 7 or 8 I at 3.39–4.03 Å; Hg has 2 I at 2.72–3.22 Å (uncounted ones from 3.27).
By those neighbours, the Rb polyhedra share edges with one another and form chains; no two Mg share an anion; the Tl polyhedra share corners and faces with one another and form a three-dimensional network; no two Hg share an anion. All the bonds between cations and anions together form a three-dimensional network.

A calculation below may use another cell or other axes, or relax the structure again.

## Charges and bonding of RbMg2Tl4HgI10 in polymorph S253

It is one ordered structure, in space group Pm.

Bader's analysis divides space at the surfaces across which the electron density has no gradient, so that each nucleus has a basin. The basins were found in the density of all electrons, rebuilt from the projector-augmented waves, with the weights of Yu and Trinkle in critic2. The smooth valence density was then added up in them, since a grid can't resolve the cusps at the nuclei.

The cell has 36 atoms, and these vectors in Å, which fix the axes x, y and z and all fractional coordinates: a₁ = (-10.4181, 0.0000, 0.0191); a₂ = (2.4100, 0.0000, -10.1500); a₃ = (0.0000, -13.4932, 0.0000). The density is that of r²SCAN+rVV10 in VASP at 600 eV, on a 2×2×2 mesh of k-points, and is tabulated on a grid of 180×180×240 points.

```
       N       E                     dE             d eps       ncg     rms          rms(c)
DAV:   1    -0.108677763506E+04   -0.10868E+04   -0.10727E+01  5025   0.157E+01    0.745E+00
DAV:   2    -0.108660622023E+04    0.17141E+00   -0.18548E+00  5505   0.622E+00    0.604E+00
DAV:   3    -0.108652212367E+04    0.84097E-01   -0.23555E-01  5820   0.207E+00    0.414E+00
DAV:   4    -0.108648340617E+04    0.38717E-01   -0.10719E-01  5505   0.109E+00    0.756E-01
DAV:   5    -0.108648547955E+04   -0.20734E-02   -0.62370E-02  5250   0.593E-01    0.880E-01
DAV:   6    -0.108648373443E+04    0.17451E-02   -0.63735E-03  5850   0.317E-01    0.888E-01
DAV:   7    -0.108648281479E+04    0.91964E-03   -0.14122E-03  5820   0.138E-01    0.680E-01
DAV:   8    -0.108648180863E+04    0.10062E-02   -0.15012E-03  4620   0.176E-01    0.208E-01
DAV:   9    -0.108648179136E+04    0.17273E-04   -0.48463E-04  5205   0.790E-02    0.125E-01
DAV:  10    -0.108648177605E+04    0.15311E-04   -0.90339E-05  4110   0.322E-02    0.956E-02
DAV:  11    -0.108648177834E+04   -0.22962E-05   -0.41135E-05  3780   0.221E-02
   1 F= -.10864818E+04 E0= -.10864818E+04  d E =-.110892E-26
```

This is critic2's table, with the atoms in order of atomic number. Volumes are in bohr³, each of 0.14818 Å³. The last column has the valence electrons in each basin, and the columns cp, ncp and mult, which label the sites, aren't used. Nor are Pop and Lap, the sums of the whole density and its Laplacian, which the cusps spoil.

```
* Integrated atomic properties
# Integrable properties 1 to 4
# Id   cp   ncp   Name  Z   mult     Volume            Pop             Lap          electrons
  1    1    1      Mg   12  --   4.96757877E+01  1.03527444E+01  2.63799285E-01  4.06568799E-01
  2    2    2      Mg   12  --   4.98786947E+01  1.04151294E+01  1.50089391E-01  4.05962430E-01
  3    3    3      Mg   12  --   4.99067306E+01  1.03939308E+01 -1.87058678E+00  4.05191054E-01
  4    4    4      Mg   12  --   4.98178810E+01  1.03323072E+01 -4.04120048E-01  4.05425353E-01
  5    5    5      Rb   37  --   2.08479749E+02  3.45985701E+01 -3.90503215E-01  8.15021795E+00
  6    6    5      Rb   37  --   2.08479749E+02  3.45985701E+01 -3.90503209E-01  8.15021795E+00
  7    7    6      I    53  --   3.47240472E+02  6.88901241E+01 -1.32363342E+01  7.75318838E+00
  8    8    7      I    53  --   3.50819417E+02  5.21284362E+01  7.14287424E+00  7.74343501E+00
  9    9    8      I    53  --   3.68166688E+02  5.19224610E+01  1.39960680E-01  7.74085770E+00
  10   10   9      I    53  --   3.40041648E+02  5.19934342E+01 -2.27344172E+00  7.69457301E+00
  11   11   10     I    53  --   3.55994473E+02  5.22325061E+01  5.03087532E+00  7.75821880E+00
  12   12   11     I    53  --   3.47852852E+02  5.47630054E+01 -1.76516905E+00  7.69388946E+00
  13   13   12     I    53  --   3.28018846E+02  5.23804314E+01  1.52583558E-02  7.69592150E+00
  14   14   13     I    53  --   3.52634447E+02  5.22993177E+01 -4.27379177E-01  7.72915378E+00
  15   15   14     I    53  --   3.52383832E+02  7.22933126E+01 -8.69856715E+00  7.76941758E+00
  16   16   15     I    53  --   3.29013651E+02  5.27291781E+01  2.18675920E+00  7.72237922E+00
  17   17   16     I    53  --   3.74270540E+02  5.23400984E+01  7.00149782E+00  7.73819072E+00
  18   18   17     I    53  --   3.53446512E+02  5.21156003E+01 -6.13681662E-01  7.73053544E+00
  19   19   18     I    53  --   3.31294717E+02  5.22035127E+01 -1.03589246E+00  7.61537149E+00
  20   20   18     I    53  --   3.31294717E+02  5.22035127E+01 -1.03589246E+00  7.61537149E+00
  21   21   19     I    53  --   3.04882235E+02  5.17446095E+01 -3.63551849E-01  7.39885970E+00
  22   22   19     I    53  --   3.04882235E+02  5.17446095E+01 -3.63551857E-01  7.39885970E+00
  23   23   9      I    53  --   3.40041648E+02  5.19934342E+01 -2.27344172E+00  7.69457301E+00
  24   24   8      I    53  --   3.68166688E+02  5.19224610E+01  1.39960679E-01  7.74085770E+00
  25   25   13     I    53  --   3.52634447E+02  5.22993177E+01 -4.27379176E-01  7.72915378E+00
  26   26   12     I    53  --   3.28018846E+02  5.23804314E+01  1.52583572E-02  7.69592150E+00
  27   27   20     Hg   80  --   1.82695563E+02  7.79516607E+01 -6.09226168E-02  1.97317625E+01
  28   28   20     Hg   80  --   1.82695563E+02  7.79516607E+01 -6.09226173E-02  1.97317625E+01
  29   29   21     Tl   81  --   2.40501473E+02  8.04263584E+01  1.96462828E+00  1.43522838E+01
  30   30   21     Tl   81  --   2.40501473E+02  8.04263584E+01  1.96462828E+00  1.43522838E+01
  31   31   22     Tl   81  --   2.23982094E+02  8.05364280E+01 -1.84898889E+00  1.43661683E+01
  32   32   23     Tl   81  --   2.10783166E+02  8.90025505E+01  1.00756131E+01  1.43748386E+01
  33   33   24     Tl   81  --   2.13738329E+02  7.56375303E+01  5.69700617E-01  1.43851747E+01
  34   34   25     Tl   81  --   2.19223038E+02  7.55202399E+01  1.55112838E-01  1.43691192E+01
  35   35   24     Tl   81  --   2.13738329E+02  7.56375303E+01  5.69700615E-01  1.43851747E+01
  36   36   25     Tl   81  --   2.19223038E+02  7.55202399E+01  1.55112832E-01  1.43691192E+01
------------------------------------------------------------------------------------------------
  Sum                            9.62441957E+03  1.98188160E+03 -9.44567785E-10  3.26000000E+02
```

critic2 took 19.1 s, reading the grids included, with 16 threads (AMD EPYC).

The basins hold 326.000 of the cell's 326 valence electrons, and fill 1426.19 of its 1426.19 Å³. An atom's charge is the valence count that the calculation gives it, less the electrons N in its basin. Its radius is that of a sphere of the basin's volume.

| Site | Atoms | Fractional position | Valence | N | Charge (e) | Volume (Å³) | Radius (Å) |
| --- | --- | --- | --- | --- | --- | --- | --- |
| Rb | 2 | 0.136 0.809 0.256 | 9 | 8.150 | +0.850 | 30.89 | 1.95 |
| Mg1 | 1 | 0.880 0.562 0.000 | 2 | 0.407 | +1.593 | 7.36 | 1.21 |
| Mg2 | 1 | 0.392 0.077 0.000 | 2 | 0.406 | +1.594 | 7.39 | 1.21 |
| Mg3 | 1 | 0.869 0.555 0.500 | 2 | 0.405 | +1.595 | 7.40 | 1.21 |
| Mg4 | 1 | 0.387 0.068 0.500 | 2 | 0.405 | +1.595 | 7.38 | 1.21 |
| Tl1 | 2 | 0.587 0.354 0.259 | 15 | 14.352 | +0.648 | 35.64 | 2.04 |
| Tl2 | 1 | 0.012 0.204 0.500 | 15 | 14.366 | +0.634 | 33.19 | 1.99 |
| Tl3 | 1 | 0.494 0.688 0.000 | 15 | 14.375 | +0.625 | 31.23 | 1.95 |
| Tl4 | 2 | 0.614 0.803 0.362 | 15 | 14.385 | +0.615 | 31.67 | 1.96 |
| Tl5 | 2 | 0.137 0.326 0.852 | 15 | 14.369 | +0.631 | 32.49 | 1.98 |
| Hg | 2 | 0.779 0.964 0.904 | 20 | 19.732 | +0.268 | 27.07 | 1.86 |
| I1 | 1 | 0.149 0.628 0.000 | 7 | 7.753 | -0.753 | 51.46 | 2.31 |
| I2 | 1 | 0.653 0.125 0.500 | 7 | 7.743 | -0.743 | 51.99 | 2.32 |
| I3 | 2 | 0.969 0.453 0.660 | 7 | 7.741 | -0.741 | 54.56 | 2.35 |
| I4 | 2 | 0.486 0.977 0.835 | 7 | 7.695 | -0.695 | 50.39 | 2.29 |
| I5 | 1 | 0.125 0.018 0.000 | 7 | 7.758 | -0.758 | 52.75 | 2.33 |
| I6 | 1 | 0.598 0.505 0.500 | 7 | 7.694 | -0.694 | 51.55 | 2.31 |
| I7 | 2 | 0.779 0.663 0.162 | 7 | 7.696 | -0.696 | 48.61 | 2.26 |
| I8 | 2 | 0.279 0.172 0.343 | 7 | 7.729 | -0.729 | 52.25 | 2.32 |
| I9 | 1 | 0.933 0.823 0.500 | 7 | 7.769 | -0.769 | 52.22 | 2.32 |
| I10 | 1 | 0.448 0.345 0.000 | 7 | 7.722 | -0.722 | 48.75 | 2.27 |
| I11 | 1 | 0.325 0.799 0.500 | 7 | 7.738 | -0.738 | 55.46 | 2.37 |
| I12 | 1 | 0.830 0.298 0.000 | 7 | 7.731 | -0.731 | 52.38 | 2.32 |
| I13 | 2 | 0.385 0.572 0.759 | 7 | 7.615 | -0.615 | 49.09 | 2.27 |
| I14 | 2 | 0.895 0.058 0.269 | 7 | 7.399 | -0.399 | 45.18 | 2.21 |

For an error bar the charges were found again in r²SCAN with lighter settings: 500 eV, a 1×1×1 mesh, a grid of 144×144×192 points and no rVV10.

```
* Integrated atomic properties
# Integrable properties 1 to 4
# Id   cp   ncp   Name  Z   mult     Volume            Pop             Lap          electrons
  1    1    1      Mg   12  --   4.99004792E+01  1.08041412E+01  1.63152988E+00  4.07986710E-01
  2    2    2      Mg   12  --   5.00522108E+01  1.03715545E+01 -2.54081792E-02  4.06580339E-01
  3    3    3      Mg   12  --   5.00453488E+01  1.11881338E+01  1.09616049E-01  4.04822494E-01
  4    4    4      Mg   12  --   5.00006646E+01  1.06784697E+01  9.24855110E+00  4.05774819E-01
  5    5    5      Rb   37  --   2.08529047E+02  3.45667922E+01  6.21996564E-01  8.14792831E+00
  6    6    5      Rb   37  --   2.08529047E+02  3.45667922E+01  6.21996564E-01  8.14792831E+00
  7    7    6      I    53  --   3.47111205E+02  5.17981039E+01 -5.21759993E+00  7.75295561E+00
  8    8    7      I    53  --   3.50670495E+02  1.34850941E+02  1.52116283E+01  7.74300716E+00
  9    9    8      I    53  --   3.68157630E+02  5.16991910E+01 -1.82888581E-02  7.74459638E+00
  10   10   9      I    53  --   3.39906998E+02  5.19899082E+01  2.13230586E+00  7.69248012E+00
  11   11   10     I    53  --   3.55734333E+02  5.26710442E+01  2.19977211E-01  7.75418773E+00
  12   12   11     I    53  --   3.47826612E+02  5.42237557E+01 -2.31902339E+01  7.69441229E+00
  13   13   12     I    53  --   3.27787307E+02  5.22310777E+01  2.34629784E+00  7.69123934E+00
  14   14   13     I    53  --   3.52376096E+02  5.27725007E+01 -2.86710721E-01  7.72746038E+00
  15   15   14     I    53  --   3.52351310E+02  5.17582042E+01 -7.87430637E+00  7.76736326E+00
  16   16   15     I    53  --   3.29049506E+02  5.17887708E+01 -6.35574218E+00  7.72477689E+00
  17   17   16     I    53  --   3.74091946E+02  6.86570935E+01  4.83273075E+00  7.73621730E+00
  18   18   17     I    53  --   3.52998281E+02  5.25964314E+01 -1.01975299E+00  7.72739403E+00
  19   19   18     I    53  --   3.31406706E+02  5.14885060E+01 -1.06837244E+00  7.61911740E+00
  20   20   18     I    53  --   3.31406706E+02  5.14885060E+01 -1.06837244E+00  7.61911740E+00
  21   21   19     I    53  --   3.05411670E+02  5.15984508E+01  1.33533838E-01  7.41535311E+00
  22   22   19     I    53  --   3.05411670E+02  5.15984508E+01  1.33533834E-01  7.41535311E+00
  23   23   9      I    53  --   3.39906998E+02  5.19899082E+01  2.13230588E+00  7.69248012E+00
  24   24   8      I    53  --   3.68157630E+02  5.16991910E+01 -1.82888589E-02  7.74459638E+00
  25   25   13     I    53  --   3.52376096E+02  5.27725007E+01 -2.86710721E-01  7.72746038E+00
  26   26   12     I    53  --   3.27787307E+02  5.22310777E+01  2.34629784E+00  7.69123934E+00
  27   27   20     Hg   80  --   1.82666064E+02  7.85791695E+01 -3.73595202E+00  1.97289768E+01
  28   28   20     Hg   80  --   1.82666064E+02  7.85791695E+01 -3.73595202E+00  1.97289768E+01
  29   29   21     Tl   81  --   2.40579251E+02  7.45983321E+01  2.87167268E-01  1.43516997E+01
  30   30   21     Tl   81  --   2.40579251E+02  7.45983321E+01  2.87167268E-01  1.43516997E+01
  31   31   22     Tl   81  --   2.24164167E+02  7.62161166E+01  2.23428417E+00  1.43661810E+01
  32   32   23     Tl   81  --   2.10974289E+02  1.07679009E+02  8.35348842E+00  1.43772652E+01
  33   33   24     Tl   81  --   2.13754396E+02  7.30323508E+01  6.11287254E-01  1.43823496E+01
  34   34   25     Tl   81  --   2.19149197E+02  7.75730719E+01 -1.02645731E-01  1.43643364E+01
  35   35   24     Tl   81  --   2.13754396E+02  7.30323508E+01  6.11287254E-01  1.43823496E+01
  36   36   25     Tl   81  --   2.19149197E+02  7.75730719E+01 -1.02645732E-01  1.43643364E+01
------------------------------------------------------------------------------------------------
  Sum                            9.62441957E+03  2.04554047E+03 -9.86738052E-11  3.26000000E+02
```

critic2 took 12.4 s, reading the grids included, with 16 threads (Intel(R) Xeon(R) Processor).

Then they were found with those settings in the hybrid HSE06.

```
       N       E                     dE             d eps       ncg     rms          rms(c)
DAV:   1    -0.107398362364E+03   -0.10740E+03   -0.53877E+00   540   0.644E+00    0.526E+00
DAV:   2    -0.107500361266E+03   -0.10200E+00   -0.84815E-01   720   0.230E+00    0.726E+00
DAV:   3    -0.107499046071E+03    0.13152E-02   -0.33331E-02   780   0.438E-01    0.520E+00
DAV:   4    -0.107496059695E+03    0.29864E-02   -0.62571E-03   720   0.198E-01    0.410E+00
DAV:   5    -0.107494574683E+03    0.14850E-02   -0.14766E-03   540   0.117E-01    0.305E+00
DAV:   6    -0.107493848282E+03    0.72640E-03   -0.52984E-04   420   0.866E-02    0.228E+00
DAV:   7    -0.107493479942E+03    0.36834E-03   -0.33928E-04   420   0.804E-02    0.171E+00
DAV:   8    -0.107493293788E+03    0.18615E-03   -0.26221E-04   420   0.717E-02    0.128E+00
DAV:   9    -0.107493203994E+03    0.89794E-04   -0.21129E-04   420   0.664E-02    0.952E-01
DAV:  10    -0.107493162778E+03    0.41215E-04   -0.15147E-04   420   0.595E-02    0.710E-01
DAV:  11    -0.107493146129E+03    0.16649E-04   -0.11536E-04   420   0.537E-02    0.527E-01
DAV:  12    -0.107493141261E+03    0.48682E-05   -0.83108E-05   420   0.457E-02    0.390E-01
DAV:  13    -0.107493142117E+03   -0.85595E-06   -0.65237E-05   420   0.396E-02    0.287E-01
DAV:  14    -0.107493145227E+03   -0.31103E-05   -0.50025E-05   420   0.351E-02
   1 F= -.10749315E+03 E0= -.10749315E+03  d E =-.351124E-18
```

```
* Integrated atomic properties
# Integrable properties 1 to 4
# Id   cp   ncp   Name  Z   mult     Volume            Pop             Lap          electrons
  1    1    1      Mg   12  --   5.09041883E+01  1.08240261E+01  1.47500790E+00  4.26778059E-01
  2    2    2      Mg   12  --   5.10387184E+01  1.03911495E+01  2.66958388E-02  4.25143066E-01
  3    3    3      Mg   12  --   5.09992090E+01  1.12074323E+01  4.69360722E-02  4.23068043E-01
  4    4    4      Mg   12  --   5.09712787E+01  1.06978815E+01  9.81823877E+00  4.24151455E-01
  5    5    5      Rb   37  --   2.08975790E+02  3.45687980E+01  5.13162986E-01  8.14943368E+00
  6    6    5      Rb   37  --   2.08975964E+02  3.45688255E+01  5.13144529E-01  8.14943520E+00
  7    7    6      I    53  --   3.46855926E+02  5.17995337E+01 -5.05210513E+00  7.75388847E+00
  8    8    7      I    53  --   3.50567657E+02  1.34853764E+02  1.40925572E+01  7.74640933E+00
  9    9    8      I    53  --   3.67977423E+02  5.17011207E+01 -2.45528126E-02  7.74651755E+00
  10   10   9      I    53  --   3.39776768E+02  5.19923125E+01  1.67426483E+00  7.69519358E+00
  11   11   10     I    53  --   3.55589094E+02  5.26726523E+01  3.21163448E-01  7.75547721E+00
  12   12   11     I    53  --   3.47953428E+02  5.42284300E+01 -2.30664377E+01  7.69948150E+00
  13   13   12     I    53  --   3.27640531E+02  5.22337402E+01  2.27743857E+00  7.69393006E+00
  14   14   13     I    53  --   3.52213364E+02  5.27752290E+01 -2.99363309E-01  7.73029951E+00
  15   15   14     I    53  --   3.52077643E+02  5.17587784E+01 -6.65758733E+00  7.76724732E+00
  16   16   15     I    53  --   3.29037029E+02  5.17937597E+01 -6.32588115E+00  7.73018432E+00
  17   17   16     I    53  --   3.73961573E+02  6.86572637E+01  5.32304915E+00  7.73565221E+00
  18   18   17     I    53  --   3.52981674E+02  5.25997679E+01 -1.12273757E+00  7.73157605E+00
  19   19   18     I    53  --   3.31689801E+02  5.15000732E+01 -1.00864253E+00  7.63041914E+00
  20   20   18     I    53  --   3.31689722E+02  5.15000719E+01 -1.00864957E+00  7.63042237E+00
  21   21   19     I    53  --   3.05706018E+02  5.16121872E+01  1.90067734E-01  7.42907875E+00
  22   22   19     I    53  --   3.05706023E+02  5.16121876E+01  1.90064442E-01  7.42908010E+00
  23   23   9      I    53  --   3.39776701E+02  5.19923160E+01  1.67439952E+00  7.69519264E+00
  24   24   8      I    53  --   3.67977315E+02  5.17011276E+01 -2.45460835E-02  7.74651614E+00
  25   25   13     I    53  --   3.52213444E+02  5.27752264E+01 -2.99307008E-01  7.73030036E+00
  26   26   12     I    53  --   3.27640511E+02  5.22337490E+01  2.27745706E+00  7.69393039E+00
  27   27   20     Hg   80  --   1.82127398E+02  7.85634369E+01 -3.76545343E+00  1.97133897E+01
  28   28   20     Hg   80  --   1.82127270E+02  7.85634387E+01 -3.76547487E+00  1.97133903E+01
  29   29   21     Tl   81  --   2.40265386E+02  7.45799612E+01  2.78443811E-01  1.43341385E+01
  30   30   21     Tl   81  --   2.40265286E+02  7.45799611E+01  2.78462756E-01  1.43341368E+01
  31   31   22     Tl   81  --   2.23915501E+02  7.61993344E+01  2.12636692E+00  1.43498946E+01
  32   32   23     Tl   81  --   2.10581401E+02  1.07661943E+02  9.33838094E+00  1.43608666E+01
  33   33   24     Tl   81  --   2.13377574E+02  7.30152429E+01  7.91366432E-02  1.43656929E+01
  34   34   25     Tl   81  --   2.18742630E+02  7.75551191E+01 -8.64008781E-02  1.43469952E+01
  35   35   24     Tl   81  --   2.13377503E+02  7.30152406E+01  7.90892093E-02  1.43656930E+01
  36   36   25     Tl   81  --   2.18742827E+02  7.75551142E+01 -8.63889886E-02  1.43469957E+01
------------------------------------------------------------------------------------------------
  Sum                            9.62441957E+03  2.04554020E+03 -3.16456750E-10  3.26000000E+02
```

The error bar is the root of the sum of the squares of the two changes in each element's mean. It covers the settings and the choice between these two functionals, and not the choice of how to divide space.

| Element | First run (e) | Lighter settings (e) | HSE06 (e) | ± |
| --- | --- | --- | --- | --- |
| Rb | +0.850 | +0.852 | +0.851 | 0.003 |
| Mg | +1.594 | +1.594 | +1.575 | 0.019 |
| Tl | +0.631 | +0.632 | +0.649 | 0.017 |
| Hg | +0.268 | +0.271 | +0.287 | 0.016 |
| I | -0.683 | -0.684 | -0.689 | 0.005 |

Hirshfeld's rule divides space otherwise. It shares the density at each point among the atoms in proportion to their free, neutral densities, and usually gives smaller charges. Here it was applied to the smooth valence density of the first run.

```
* Integrated atomic properties
# Integrable properties 1 to 4
# Id   cp   ncp   Name  Z   mult     Volume            Pop             Lap          electrons
  1    1    1      Mg   12  --   1.82018952E+02  1.17136910E+01  1.57381920E+00  1.75609348E+00
  2    2    2      Mg   12  --   1.82279560E+02  1.17761527E+01  1.57325995E+00  1.75535952E+00
  3    3    3      Mg   12  --   1.83628140E+02  1.17553163E+01  1.56640480E+00  1.75530923E+00
  4    4    4      Mg   12  --   1.82784492E+02  1.16939475E+01  1.55679588E+00  1.75580590E+00
  5    5    5      Rb   37  --   3.24476053E+02  3.53043010E+01  1.38806568E+00  8.82662685E+00
  6    6    5      Rb   37  --   3.24476053E+02  3.53043010E+01  1.38806568E+00  8.82662685E+00
  7    7    6      I    53  --   2.76319377E+02  6.82861837E+01 -8.57376294E-01  7.16214776E+00
  8    8    7      I    53  --   2.86173380E+02  5.15743810E+01 -7.39324133E-01  7.19812447E+00
  9    9    8      I    53  --   2.94615792E+02  5.13523162E+01 -7.74804874E-01  7.18135550E+00
  10   10   9      I    53  --   2.76320122E+02  5.14446745E+01 -7.00810797E-01  7.15732151E+00
  11   11   10     I    53  --   2.85710852E+02  5.16598968E+01 -7.64377796E-01  7.19637016E+00
  12   12   11     I    53  --   2.87704531E+02  5.42080259E+01 -7.27695453E-01  7.14911116E+00
  13   13   12     I    53  --   2.66859091E+02  5.18273267E+01 -7.12270380E-01  7.15469491E+00
  14   14   13     I    53  --   2.83794397E+02  5.17296275E+01 -7.75247731E-01  7.17065531E+00
  15   15   14     I    53  --   2.81518647E+02  7.16971073E+01 -8.48749377E-01  7.18521085E+00
  16   16   15     I    53  --   2.67650698E+02  5.21625805E+01 -7.64013090E-01  7.16600152E+00
  17   17   16     I    53  --   3.01774247E+02  5.17430386E+01 -8.14527049E-01  7.15404315E+00
  18   18   17     I    53  --   2.90223761E+02  5.15884505E+01 -6.53289503E-01  7.21155242E+00
  19   19   18     I    53  --   2.85037818E+02  5.18382297E+01 -5.46465588E-01  7.26045801E+00
  20   20   18     I    53  --   2.85037818E+02  5.18382297E+01 -5.46465588E-01  7.26045801E+00
  21   21   19     I    53  --   2.73104819E+02  5.14966596E+01 -2.11965369E-01  7.16553175E+00
  22   22   19     I    53  --   2.73104819E+02  5.14966596E+01 -2.11965369E-01  7.16553175E+00
  23   23   9      I    53  --   2.76320122E+02  5.14446745E+01 -7.00810797E-01  7.15732151E+00
  24   24   8      I    53  --   2.94615792E+02  5.13523162E+01 -7.74804874E-01  7.18135550E+00
  25   25   13     I    53  --   2.83794397E+02  5.17296275E+01 -7.75247731E-01  7.17065531E+00
  26   26   12     I    53  --   2.66859091E+02  5.18273267E+01 -7.12270380E-01  7.15469491E+00
  27   27   20     Hg   80  --   1.91191597E+02  7.80271755E+01 -3.10439793E-01  1.97954564E+01
  28   28   20     Hg   80  --   1.91191597E+02  7.80271755E+01 -3.10439793E-01  1.97954564E+01
  29   29   21     Tl   81  --   3.01910729E+02  8.08375316E+01  6.63763155E-01  1.47518562E+01
  30   30   21     Tl   81  --   3.01910729E+02  8.08375316E+01  6.63763155E-01  1.47518562E+01
  31   31   22     Tl   81  --   2.87502228E+02  8.09399892E+01  6.28624223E-01  1.47561078E+01
  32   32   23     Tl   81  --   2.60004819E+02  8.94304079E+01  6.92014028E-01  1.47902996E+01
  33   33   24     Tl   81  --   2.64151718E+02  7.60416561E+01  6.30406660E-01  1.47768071E+01
  34   34   25     Tl   81  --   2.73100808E+02  7.59267189E+01  6.38986342E-01  1.47634679E+01
  35   35   24     Tl   81  --   2.64151718E+02  7.60416561E+01  6.30406660E-01  1.47768071E+01
  36   36   25     Tl   81  --   2.73100808E+02  7.59267189E+01  6.38986342E-01  1.47634679E+01
------------------------------------------------------------------------------------------------
  Sum                            9.62441957E+03  1.98188160E+03 -4.43778581E-09  3.26000000E+02
```

critic2 took 34.9 s, reading the grids included, with 16 threads (AMD EPYC).

| Element | Valence | Mean N | Hirshfeld charge (e) | Bader charge (e) |
| --- | --- | --- | --- | --- |
| Rb | 9 | 8.827 | +0.173 | +0.850 |
| Mg | 2 | 1.756 | +0.244 | +1.594 |
| Tl | 15 | 14.766 | +0.234 | +0.631 |
| Hg | 20 | 19.796 | +0.204 | +0.268 |
| I | 7 | 7.180 | -0.180 | -0.683 |

The nominal charges are oxidation states that were assumed with the composition, and not calculated, so they need not be this structure's. Against them the mean Bader charges are Rb +0.85 for +1 (85%), Mg +1.59 for +2 (80%), Tl +0.63 for +1 (63%), Hg +0.27 for +1 (27%) and I -0.68 for -1 (68%).

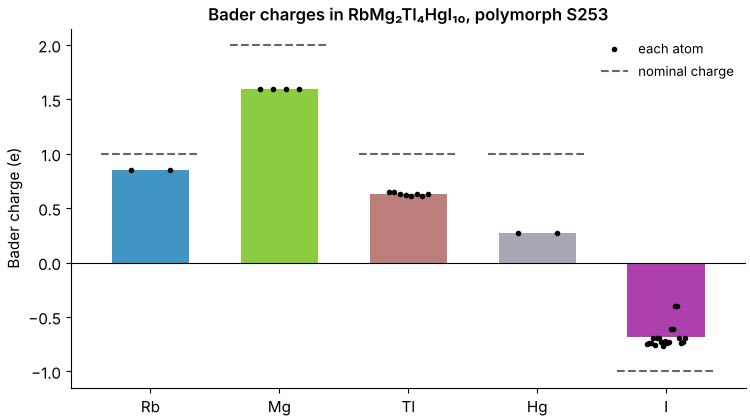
The Bader charge of each atom (dots) and each element's mean (bars), with the assumed nominal charges (dashed).

Neighbours are pairs with no third atom in the sphere that they span, and within 1.2 times either atom's nearest distance, with each distance scaled by the two covalent radii. A contact with under a fifth of the density of the densest one between the same elements is left out, as is one whose line dips twice. Along each pair's straight line the density of all electrons was interpolated, and its least value found. That lies close to the bond critical point of an unbent bond. It is low where closed shells touch, and higher where electrons are shared. Its place divides the distance into two radii.

| Pair | Distance (Å) | In the cell | Least density (e/Å³) | First radius (Å) | Second radius (Å) |
| --- | --- | --- | --- | --- | --- |
| Hg–Hg | 2.580 | 1 | 0.517 | 1.29 | 1.29 |
| Hg–I14 | 2.716 | 2 | 0.441 | 1.30 | 1.41 |
| Mg1–I12 | 2.684 | 1 | 0.216 | 0.97 | 1.72 |
| Mg4–I2 | 2.699 | 1 | 0.207 | 0.97 | 1.73 |
| Mg2–I5 | 2.705 | 1 | 0.207 | 0.97 | 1.73 |
| Mg2–I10 | 2.716 | 1 | 0.199 | 0.98 | 1.74 |
| Mg3–I9 | 2.716 | 1 | 0.201 | 0.98 | 1.74 |
| Mg3–I3 | 2.722 | 2 | 0.197 | 0.98 | 1.74 |
| Mg1–I1 | 2.723 | 1 | 0.196 | 0.98 | 1.74 |
| Mg1–I7 | 2.731 | 2 | 0.193 | 0.98 | 1.75 |
| Mg2–I4 | 2.731 | 2 | 0.194 | 0.98 | 1.75 |
| Mg4–I8 | 2.732 | 2 | 0.193 | 0.98 | 1.75 |
| Mg4–I11 | 2.735 | 1 | 0.197 | 0.98 | 1.75 |
| Mg3–I6 | 2.746 | 1 | 0.193 | 0.99 | 1.76 |
| Tl4–I13 | 3.391 | 2 | 0.134 | 1.59 | 1.80 |
| Tl5–I13 | 3.426 | 2 | 0.125 | 1.61 | 1.82 |
| Tl1–I13 | 3.441 | 2 | 0.123 | 1.62 | 1.82 |
| Tl2–I3 | 3.487 | 2 | 0.113 | 1.64 | 1.85 |
| Tl3–I10 | 3.496 | 1 | 0.100 | 1.68 | 1.82 |
| Tl3–I1 | 3.504 | 1 | 0.099 | 1.68 | 1.82 |
| Tl1–I8 | 3.514 | 2 | 0.105 | 1.65 | 1.86 |
| Tl4–I11 | 3.534 | 2 | 0.104 | 1.66 | 1.87 |
| Tl2–I14 | 3.550 | 2 | 0.090 | 1.70 | 1.85 |
| Tl5–I3 | 3.553 | 2 | 0.091 | 1.71 | 1.85 |
| Tl3–I13 | 3.558 | 2 | 0.103 | 1.67 | 1.89 |
| Tl2–I8 | 3.576 | 2 | 0.096 | 1.68 | 1.90 |
| Tl5–I8 | 3.585 | 2 | 0.086 | 1.72 | 1.86 |
| Tl4–I6 | 3.593 | 2 | 0.093 | 1.69 | 1.90 |
| Tl1–I6 | 3.608 | 2 | 0.088 | 1.70 | 1.91 |
| Tl1–I7 | 3.618 | 2 | 0.087 | 1.70 | 1.92 |
| Tl2–I2 | 3.633 | 1 | 0.079 | 1.74 | 1.89 |
| Tl4–I4 | 3.643 | 2 | 0.078 | 1.75 | 1.89 |
| Tl4–I7 | 3.683 | 2 | 0.072 | 1.77 | 1.92 |
| Tl4–I14 | 3.684 | 2 | 0.080 | 1.73 | 1.95 |
| Tl5–I14 | 3.685 | 2 | 0.080 | 1.73 | 1.95 |
| Tl5–I1 | 3.702 | 2 | 0.077 | 1.74 | 1.96 |
| Tl5–I12 | 3.720 | 2 | 0.076 | 1.75 | 1.97 |
| Tl3–I7 | 3.742 | 2 | 0.072 | 1.76 | 1.98 |
| Tl5–I5 | 3.760 | 2 | 0.071 | 1.77 | 1.99 |
| Tl3–I4 | 3.765 | 2 | 0.070 | 1.77 | 2.00 |
| Tl5–I10 | 3.770 | 2 | 0.069 | 1.77 | 2.00 |
| Tl1–I10 | 3.771 | 2 | 0.067 | 1.77 | 2.00 |
| Tl4–I9 | 3.775 | 2 | 0.069 | 1.77 | 2.00 |
| Tl4–I2 | 3.785 | 2 | 0.069 | 1.78 | 2.01 |
| Tl2–I9 | 3.864 | 1 | 0.053 | 1.85 | 2.01 |
| Tl1–I3 | 4.021 | 2 | 0.045 | 1.89 | 2.13 |
| Tl1–I4 | 4.033 | 2 | 0.043 | 1.90 | 2.14 |
| Tl3–Hg | 3.848 | 2 | 0.050 | 1.89 | 1.96 |
| Tl4–Tl4 | 3.734 | 1 | 0.053 | 1.87 | 1.87 |
| Tl5–Tl5 | 3.986 | 1 | 0.035 | 1.99 | 1.99 |
| Rb–I11 | 3.854 | 2 | 0.043 | 1.73 | 2.12 |
| Rb–I4 | 3.870 | 2 | 0.041 | 1.74 | 2.13 |
| Rb–I3 | 3.883 | 2 | 0.041 | 1.75 | 2.14 |
| Rb–I7 | 3.883 | 2 | 0.041 | 1.75 | 2.14 |
| Rb–I8 | 3.919 | 2 | 0.039 | 1.76 | 2.16 |
| Rb–I9 | 3.932 | 2 | 0.038 | 1.77 | 2.16 |
| Rb–I1 | 3.954 | 2 | 0.036 | 1.78 | 2.17 |
| Rb–I13 | 3.990 | 2 | 0.034 | 1.80 | 2.19 |
| Rb–I14 | 4.018 | 2 | 0.033 | 1.81 | 2.21 |
| Rb–I5 | 4.100 | 2 | 0.028 | 1.84 | 2.25 |

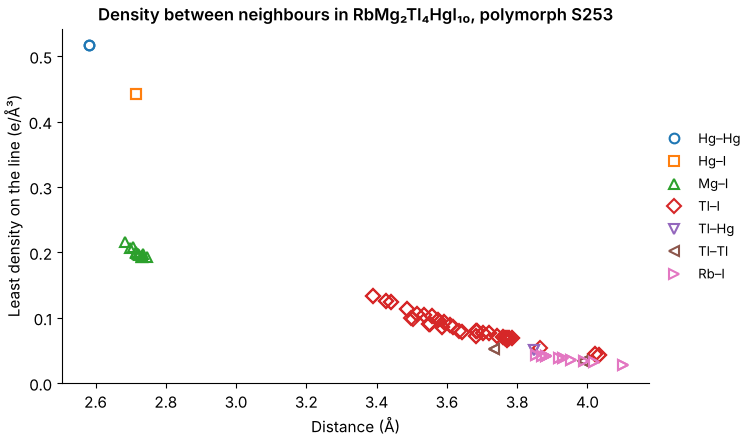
The least electron density on the straight line between each pair of neighbours, against their distance.

This is the density in e/Å³ along the densest contact of each pair of elements, against the share of the way from the first atom to the second.

| Share | Hg–Hg, 2.58 Å | Hg–I, 2.72 Å | Mg–I, 2.68 Å | Tl–I, 3.39 Å | Tl–Hg, 3.85 Å | Tl–Tl, 3.73 Å | Rb–I, 3.85 Å |
| --- | --- | --- | --- | --- | --- | --- | --- |
| 0.15 | 27.9 | 23.7 | 7.37 | 12.9 | 8.52 | 9.45 | 3.15 |
| 0.20 | 12 | 10.3 | 2.17 | 4.55 | 2.6 | 2.98 | 1.57 |
| 0.25 | 5.47 | 4.47 | 0.685 | 1.65 | 0.905 | 1.04 | 0.719 |
| 0.30 | 2.51 | 1.97 | 0.295 | 0.681 | 0.371 | 0.43 | 0.3 |
| 0.35 | 1.28 | 0.986 | 0.217 | 0.326 | 0.172 | 0.2 | 0.124 |
| 0.40 | 0.777 | 0.599 | 0.235 | 0.186 | 0.0906 | 0.104 | 0.0594 |
| 0.45 | 0.573 | 0.461 | 0.292 | 0.138 | 0.0574 | 0.0639 | 0.0431 |
| 0.50 | 0.517 | 0.445 | 0.376 | 0.14 | 0.0502 | 0.0528 | 0.0521 |
| 0.55 | 0.573 | 0.5 | 0.493 | 0.183 | 0.0621 | 0.0639 | 0.0829 |
| 0.60 | 0.777 | 0.624 | 0.658 | 0.272 | 0.0992 | 0.104 | 0.144 |
| 0.65 | 1.28 | 0.843 | 0.906 | 0.423 | 0.184 | 0.2 | 0.257 |
| 0.70 | 2.51 | 1.31 | 1.41 | 0.674 | 0.385 | 0.43 | 0.45 |
| 0.75 | 5.47 | 2.78 | 2.96 | 1.16 | 0.93 | 1.04 | 0.788 |
| 0.80 | 12 | 8.28 | 8.74 | 2.82 | 2.63 | 2.98 | 1.63 |
| 0.85 | 27.9 | 24.8 | 25.6 | 11.1 | 8.36 | 9.45 | 6.13 |

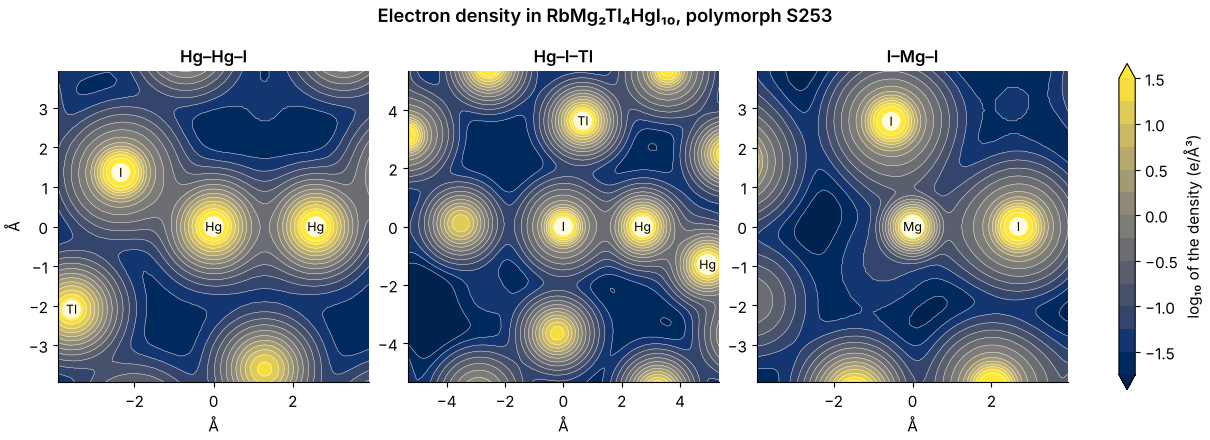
The density of all electrons in planes through Hg–Hg–I, Hg–I–Tl and I–Mg–I, with contours a quarter of a decade apart. Atoms within 0.35 Å of a plane are labelled.

The electron localisation function, ELF, is near 1 where electrons pair, 0.5 in a uniform gas, and near 0 between closed shells. It was found from the smooth valence orbitals on a grid of 64×64×84 points, so it is only qualitative near a nucleus, and means nothing inside the cores. These are its values along the same lines.

| Share | Hg–Hg | Hg–I | Mg–I | Tl–I | Tl–Hg | Tl–Tl | Rb–I |
| --- | --- | --- | --- | --- | --- | --- | --- |
| 0.25 | 0.53 | 0.52 | 0.47 | 0.32 | 0.40 | 0.39 | 0.86 |
| 0.30 | 0.44 | 0.41 | 0.67 | 0.39 | 0.40 | 0.40 | 0.73 |
| 0.35 | 0.35 | 0.30 | 0.79 | 0.30 | 0.33 | 0.34 | 0.33 |
| 0.40 | 0.30 | 0.24 | 0.84 | 0.18 | 0.19 | 0.22 | 0.05 |
| 0.45 | 0.30 | 0.29 | 0.87 | 0.14 | 0.07 | 0.08 | 0.03 |
| 0.50 | 0.32 | 0.46 | 0.88 | 0.23 | 0.05 | 0.05 | 0.10 |
| 0.55 | 0.30 | 0.65 | 0.88 | 0.51 | 0.10 | 0.08 | 0.50 |
| 0.60 | 0.30 | 0.76 | 0.88 | 0.75 | 0.20 | 0.22 | 0.77 |
| 0.65 | 0.35 | 0.80 | 0.87 | 0.84 | 0.29 | 0.34 | 0.85 |
| 0.70 | 0.44 | 0.80 | 0.84 | 0.87 | 0.33 | 0.40 | 0.89 |
| 0.75 | 0.53 | 0.76 | 0.80 | 0.87 | 0.40 | 0.39 | 0.89 |

| Pair | Mean ELF where the density is least |
| --- | --- |
| Hg–Hg | 0.32 |
| Hg–I | 0.38 |
| Mg–I | 0.79 |
| Tl–I | 0.09 |
| Tl–Hg | 0.05 |
| Tl–Tl | 0.04 |
| Rb–I | 0.02 |

Only the outer shell of Mg counts in this ELF, which raises it beside that element even where a bond is ionic. A high value there doesn't show covalent bonding.

Its maxima above 0.6 that lie over 0.45 Å from every nucleus mark bonding pairs, lone pairs, or the closed outer shell of an anion or a cation. One this close to a heavy atom can lie inside its core. In a void with almost no density the function is unreliable. Those over 0.5 Å beyond the nearest atom's covalent radius aren't listed. This is the highest beside each site.

| Nearest site | ELF | Fractional position | Distance (Å) | Next nearest | Its distance (Å) |
| --- | --- | --- | --- | --- | --- |
| I14 | 0.91 | 0.953 0.000 0.274 | 0.96 | Hg | 2.98 |
| I8 | 0.90 | 0.250 0.094 0.702 | 1.01 | Rb | 2.99 |
| I3 | 0.90 | 0.891 0.406 0.298 | 1.02 | Tl1 | 3.13 |
| I7 | 0.90 | 0.859 0.703 0.202 | 1.01 | Rb | 2.92 |
| I4 | 0.90 | 0.516 0.047 0.214 | 0.98 | Tl1 | 3.18 |
| I11 | 0.90 | 0.266 0.766 0.560 | 1.02 | Rb | 2.92 |
| I12 | 0.90 | 0.750 0.250 0.964 | 0.99 | Hg | 3.17 |
| I6 | 0.90 | 0.531 0.422 0.500 | 0.98 | Tl1 | 3.41 |
| I5 | 0.90 | 0.094 0.969 0.060 | 0.97 | Mg2 | 3.16 |
| I1 | 0.90 | 0.172 0.688 0.940 | 1.01 | Rb | 3.00 |
| I9 | 0.90 | 0.984 0.844 0.440 | 0.96 | Rb | 3.01 |
| I2 | 0.90 | 0.688 0.172 0.560 | 0.96 | Mg4 | 3.17 |
| I10 | 0.90 | 0.531 0.375 0.964 | 0.98 | Tl1 | 3.08 |
| Rb | 0.90 | 0.125 0.734 0.250 | 0.76 | I3 | 3.24 |
| I13 | 0.89 | 0.328 0.562 0.298 | 0.96 | Tl5 | 3.44 |
| Hg | 0.60 | 0.812 0.984 0.119 | 0.48 | I14 | 2.27 |

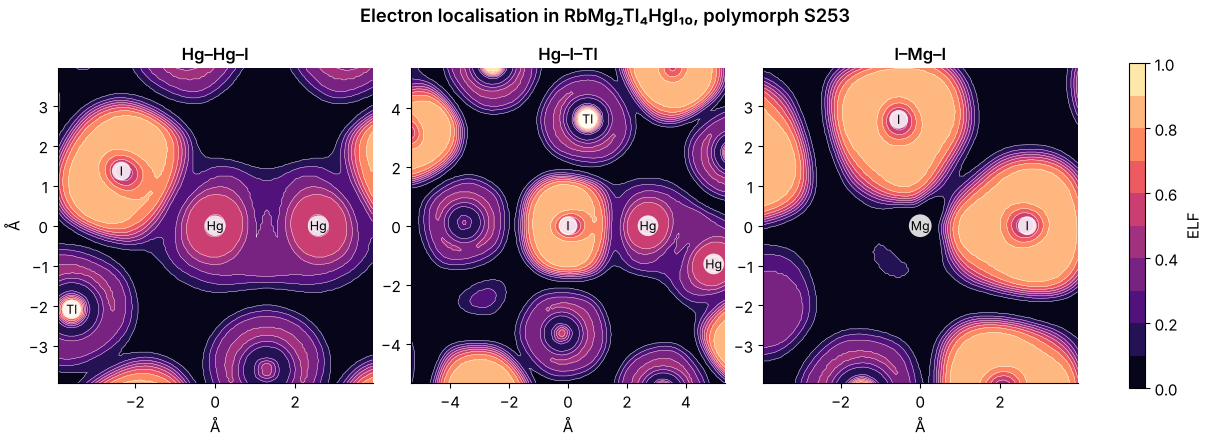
The electron localisation function of the valence electrons in planes through Hg–Hg–I, Hg–I–Tl and I–Mg–I. Atoms within 0.35 Å of a plane are labelled, and values inside their cores mean nothing. Any specks or ragged edges where the density is low are numerical noise.

VASP averages an electron's electrostatic energy in the smooth density over a small sphere round each nucleus. Between atoms of one element, a lower energy tends to bind the core electrons more tightly. It isn't a core level, which also feels exchange and correlation, and the true shape of the atom's own shells inside its sphere. So calculated core levels can split by more or less. These are VASP's values in eV, with the atoms in order of atomic number.

```
 average (electrostatic) potential at core
       1 -43.1406       2 -43.1689       3 -42.9985       4 -43.0074       5 -59.0103
       6 -59.0103       7 -98.3385       8 -98.0603       9 -98.1443      10 -98.4888
      11 -98.1902      12 -98.3269      13 -98.5095      14 -98.2482      15 -98.1009
      16 -98.3783      17 -98.2078      18 -98.1338      19 -97.6547      20 -97.6547
      21 -98.3482      22 -98.3482      23 -98.4888      24 -98.1443      25 -98.2482
      26 -98.5095      27 -98.6244      28 -98.6244      29 -56.6470      30 -56.6470
      31 -56.6232      32 -56.6176      33 -56.6621      34 -56.6509      35 -56.6621
      36 -56.6509
```

| Site | Energy at the core (eV) | Below the element's mean (eV) | Madelung potential of the Bader charges (V) | Of the nominal charges (V) |
| --- | --- | --- | --- | --- |
| Rb | -59.010 | 0.00 | -5.17 | -6.86 |
| Mg1 | -43.141 | +0.06 | -10.44 | -12.84 |
| Mg2 | -43.169 | +0.09 | -10.38 | -12.72 |
| Mg3 | -42.998 | -0.08 | -10.95 | -14.70 |
| Mg4 | -43.007 | -0.07 | -10.93 | -14.73 |
| Tl1 | -56.647 | 0.00 | -4.58 | -7.05 |
| Tl2 | -56.623 | -0.02 | -5.47 | -9.30 |
| Tl3 | -56.618 | -0.03 | -4.46 | -5.75 |
| Tl4 | -56.662 | +0.02 | -4.67 | -7.41 |
| Tl5 | -56.651 | +0.01 | -4.81 | -7.22 |
| Hg | -98.624 | 0.00 | -2.34 | -4.62 |
| I1 | -98.338 | +0.11 | +6.55 | +8.78 |
| I2 | -98.060 | -0.17 | +5.83 | +7.18 |
| I3 | -98.144 | -0.08 | +5.72 | +6.99 |
| I4 | -98.489 | +0.26 | +6.11 | +9.38 |
| I5 | -98.190 | -0.04 | +6.54 | +9.42 |
| I6 | -98.327 | +0.10 | +5.42 | +7.17 |
| I7 | -98.510 | +0.28 | +6.17 | +9.44 |
| I8 | -98.248 | +0.02 | +5.73 | +7.03 |
| I9 | -98.101 | -0.13 | +6.21 | +7.06 |
| I10 | -98.378 | +0.15 | +6.25 | +8.99 |
| I11 | -98.208 | -0.02 | +5.82 | +6.94 |
| I12 | -98.134 | -0.09 | +6.12 | +9.53 |
| I13 | -97.655 | -0.57 | +3.06 | +5.17 |
| I14 | -98.348 | +0.12 | +1.89 | +5.92 |

The Madelung potentials are Ewald sums over point charges at the other nuclei. A higher one binds electrons more tightly, but it leaves out the atom's own charge and the shapes of its neighbours, so it need not follow small shifts. Their energy, E = ½ Σ qV, is -2.46 eV per atom with the Bader charges and -4.78 with the nominal ones.

## Thermal expansion and heat capacity of polymorph S253

The phonons here are calculated in the learned interatomic potential that was used for the structure search.

A harmonic crystal doesn't expand. A real one does because its frequencies change with strain, so that straining it can lower the phonons' free energy at the cost of some elastic energy. Two routes are taken. The first expands to first order about the static structure, which gives every direction. The second finds the least of the free energy over several volumes, which also gives the bulk modulus against temperature, but it keeps the static shape of the cell at each volume. Neither includes the change of frequency that the phonons' own amplitudes bring.

### Polymorph S253

The structure (Pm, 36 atoms) was taken from DFT and relaxed again in the learned potential, since phonons need a structure at rest in the forces that are used. Its volume went from 39.616 to 38.663 Å³ per atom, a change of −2.4%, and the furthest that an atom moved within the cell was 0.041 Å. The conventional cell is then a = 10.321, b = 13.416 and c = 10.336 Å, with α = 90.0°, β = 103.5° and γ = 90.0°.

The force constants come from moving each of the 36 atoms of the primitive cell by ±0.02 Å along three axes, in a supercell of 144 atoms whose shortest repeat is 18.5 Å. On a mesh of 8×8×6 wave vectors, which avoids Γ, the frequencies reach 8.91 THz and average 2.26 THz. The lowest is 0.06 THz, so none on this mesh is imaginary.

The mesh's modes are spread as follows, per atom of the crystal. Each mode is divided among the elements by their shares of its kinetic energy.

| Frequency (THz) | All | Mg | Rb | I | Hg | Tl |
| --- | --- | --- | --- | --- | --- | --- |
| 0.00 to 0.30 | 0.0203 | 0.0003 | 0.0005 | 0.0111 | 0.0013 | 0.0071 |
| 0.30 to 0.59 | 0.1878 | 0.0016 | 0.0031 | 0.0748 | 0.0182 | 0.0902 |
| 0.59 to 0.89 | 0.4119 | 0.0039 | 0.0080 | 0.1634 | 0.0545 | 0.1821 |
| 0.89 to 1.19 | 0.4889 | 0.0047 | 0.0211 | 0.2349 | 0.0285 | 0.1997 |
| 1.19 to 1.49 | 0.3484 | 0.0048 | 0.0337 | 0.1972 | 0.0110 | 0.1016 |
| 1.49 to 1.78 | 0.3477 | 0.0088 | 0.0556 | 0.2361 | 0.0053 | 0.0419 |
| 1.78 to 2.08 | 0.3300 | 0.0085 | 0.0390 | 0.2560 | 0.0040 | 0.0226 |
| 2.08 to 2.38 | 0.2283 | 0.0048 | 0.0046 | 0.2026 | 0.0019 | 0.0144 |
| 2.38 to 2.67 | 0.1091 | 0.0007 | 0.0009 | 0.0979 | 0.0036 | 0.0060 |
| 3.27 to 3.57 | 0.1047 | 0.0002 | 0.0001 | 0.0983 | 0.0059 | 0.0004 |
| 3.57 to 3.86 | 0.0341 | 0.0001 | 0.0000 | 0.0324 | 0.0015 | 0.0001 |
| 4.46 to 4.75 | 0.0278 | 0.0000 | 0.0000 | 0.0194 | 0.0083 | 0.0001 |
| 5.94 to 6.24 | 0.0278 | 0.0001 | 0.0000 | 0.0051 | 0.0226 | 0.0000 |
| 7.13 to 7.43 | 0.0556 | 0.0488 | 0.0000 | 0.0067 | 0.0000 | 0.0001 |
| 7.43 to 7.73 | 0.1144 | 0.1005 | 0.0001 | 0.0137 | 0.0001 | 0.0001 |
| 7.73 to 8.02 | 0.0522 | 0.0460 | 0.0000 | 0.0061 | 0.0000 | 0.0001 |
| 8.02 to 8.32 | 0.0431 | 0.0386 | 0.0000 | 0.0044 | 0.0000 | 0.0000 |
| 8.32 to 8.62 | 0.0501 | 0.0450 | 0.0000 | 0.0050 | 0.0000 | 0.0001 |
| 8.62 to 8.91 | 0.0179 | 0.0161 | 0.0000 | 0.0018 | 0.0000 | 0.0000 |

#### Heat capacity and entropy

With x = hν/kT, a mode adds k·x²eˣ/(eˣ − 1)² to the heat capacity, k[x/(eˣ − 1) − ln(1 − e⁻ˣ)] to the entropy, and hν/2 + kT ln(1 − e⁻ˣ) to the free energy. These are averaged over the mesh, and given per atom. The mean square frequency is 9.82 THz², which corresponds to a Debye temperature of (h/k)·√(5⟨ν²⟩/3) = 194 K.

| T (K) | Free energy (meV) | Energy (meV) | Entropy (k) | Cv (k) | Cv (J/(g K)) |
| --- | --- | --- | --- | --- | --- |
| 0 | 13.99 | 13.99 | 0.0000 | 0.0000 | 0.0000 |
| 30 | 12.71 | 16.07 | 1.2974 | 1.6953 | 0.1048 |
| 40 | 11.36 | 17.67 | 1.8304 | 1.9999 | 0.1236 |
| 50 | 9.58 | 19.48 | 2.2989 | 2.1936 | 0.1356 |
| 75 | 3.56 | 24.54 | 3.2474 | 2.4723 | 0.1528 |
| 100 | −4.26 | 30.05 | 3.9821 | 2.6300 | 0.1626 |
| 125 | −13.50 | 35.84 | 4.5805 | 2.7304 | 0.1688 |
| 150 | −23.93 | 41.79 | 5.0846 | 2.7971 | 0.1729 |
| 200 | −47.67 | 54.03 | 5.9013 | 2.8752 | 0.1777 |
| 250 | −74.54 | 66.52 | 6.5477 | 2.9165 | 0.1803 |
| 300 | −103.94 | 79.14 | 7.0818 | 2.9405 | 0.1818 |
| 350 | −135.45 | 91.85 | 7.5363 | 2.9555 | 0.1827 |
| 400 | −168.79 | 104.60 | 7.9316 | 2.9655 | 0.1833 |
| 450 | −203.74 | 117.40 | 8.2813 | 2.9725 | 0.1837 |
| 500 | −240.11 | 130.22 | 8.5948 | 2.9776 | 0.1840 |
| 600 | −316.58 | 155.91 | 9.1383 | 2.9842 | 0.1845 |
| 700 | −397.36 | 181.64 | 9.5987 | 2.9883 | 0.1847 |
| 800 | −481.84 | 207.40 | 9.9979 | 2.9909 | 0.1849 |
| 900 | −569.54 | 233.19 | 10.3503 | 2.9928 | 0.1850 |
| 1000 | −660.11 | 258.98 | 10.6657 | 2.9941 | 0.1851 |

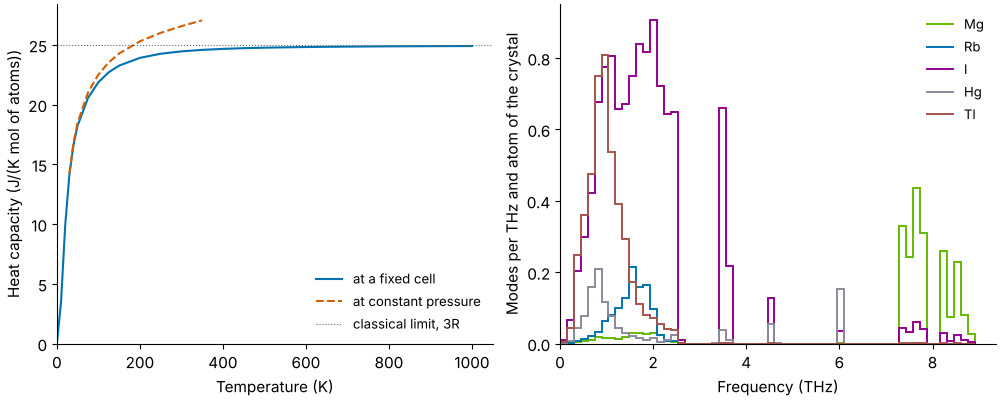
The lattice's heat capacity in S253 (left), and the density of the phonons from which it comes, divided among the elements by their shares of each mode's kinetic energy (right). The curve at constant pressure ends before the strain from warming passes 1.7% in the mean or 3% in one direction.

#### Stiffness

The cell was strained by ±0.6% in each of the six Voigt directions, with shears as engineering strains, and its atoms were relaxed each time. x, y and z are the Cartesian axes in which the conventional cell's unit vectors are a = (−1.000, 0.000, 0.002), b = (0.000, 1.000, 0.000), c = (0.231, 0.000, −0.973). Stresses are in GPa, and positive in tension.

| Strain | xx | yy | zz | yz | xz | xy | Energy (meV/atom) | Largest shift (Å) |
| --- | --- | --- | --- | --- | --- | --- | --- | --- |
| +xx | 0.161 | 0.065 | 0.041 | 0.000 | 0.001 | 0.000 | 0.120 | 0.019 |
| −xx | −0.170 | −0.070 | −0.043 | 0.000 | −0.003 | 0.000 | 0.121 | 0.019 |
| +yy | 0.067 | 0.114 | 0.061 | 0.000 | −0.013 | 0.000 | 0.083 | 0.013 |
| −yy | −0.069 | −0.120 | −0.064 | 0.000 | 0.014 | 0.000 | 0.088 | 0.014 |
| +zz | 0.041 | 0.061 | 0.137 | 0.000 | −0.012 | 0.000 | 0.104 | 0.022 |
| −zz | −0.043 | −0.063 | −0.153 | 0.000 | 0.013 | 0.000 | 0.111 | 0.021 |
| +yz | 0.000 | −0.001 | −0.001 | 0.043 | 0.000 | −0.008 | 0.031 | 0.014 |
| −yz | 0.000 | −0.001 | −0.001 | −0.043 | 0.000 | 0.009 | 0.031 | 0.014 |
| +xz | 0.002 | −0.014 | −0.013 | 0.000 | 0.029 | 0.000 | 0.023 | 0.010 |
| −xz | −0.002 | 0.013 | 0.012 | 0.000 | −0.029 | 0.000 | 0.021 | 0.010 |
| +xy | 0.000 | −0.001 | 0.000 | −0.009 | 0.000 | 0.049 | 0.036 | 0.015 |
| −xy | 0.000 | −0.001 | 0.000 | 0.009 | 0.000 | −0.049 | 0.035 | 0.015 |

Each column of the stiffness is the difference between two such stresses over 0.012. So C₁₁ = (0.161 − (−0.170))/0.012 = 27.5 GPa. Making the matrix symmetric and giving it the relaxed structure's symmetry changes no entry by more than 0.1 GPa.

| C (GPa) | xx | yy | zz | yz | xz | xy |
| --- | --- | --- | --- | --- | --- | --- |
| xx | 27.5 | 11.3 | 7.0 | 0.0 | 0.3 | 0.0 |
| yy | 11.3 | 19.5 | 10.4 | 0.0 | −2.2 | 0.0 |
| zz | 7.0 | 10.4 | 24.2 | 0.0 | −2.1 | 0.0 |
| yz | 0.0 | 0.0 | 0.0 | 7.2 | 0.0 | −1.4 |
| xz | 0.3 | −2.2 | −2.1 | 0.0 | 4.8 | 0.0 |
| xy | 0.0 | 0.0 | 0.0 | −1.4 | 0.0 | 8.2 |

Its least eigenvalue is 4.2 GPa, so it resists every strain. Its inverse is the compliance S, and one over the sum of S's upper left nine entries is the static bulk modulus under even pressure, 13.7 GPa.

#### Grüneisen parameters

The force constants were calculated again in each of the twelve strained cells. A mode with eigenvector e and angular frequency ω then has γᵢ = −⟨e|∂D/∂εᵢ|e⟩/(2ω²) = −∂ln ω/∂εᵢ, where D is the dynamical matrix, and its volume parameter is the mean of γ along x, y and z. The optical modes at Γ are these. Each tensor is given the relaxed structure's symmetry, since a supercell can have less. Modes within 0.005 THz share their mean. No separate long-range electric term is added to the phonons, so the splitting of longitudinal from transverse optical modes is missing at Γ and rough near it.

| Mode | THz | Mostly | γ xx | γ yy | γ zz | γ volume |
| --- | --- | --- | --- | --- | --- | --- |
| 4 | 0.32 | Tl 77% | 19.70 | 8.07 | 23.69 | 17.15 |
| 5 | 0.50 | Tl 64% | 2.92 | 2.50 | 2.91 | 2.78 |
| 6 | 0.51 | I 53% | 0.91 | 3.42 | −0.06 | 1.42 |
| 7 | 0.56 | I 67% | 2.33 | −0.49 | 2.22 | 1.35 |
| 8 | 0.59 | I 53% | −0.14 | 0.84 | 1.07 | 0.59 |
| 9 | 0.63 | Tl 40% | 1.52 | 0.91 | 2.92 | 1.78 |
| 10 | 0.64 | Tl 46% | 0.59 | 3.69 | 1.33 | 1.87 |
| 11 | 0.68 | Tl 58% | 2.05 | 1.32 | 3.82 | 2.40 |
| 12 | 0.70 | I 41% | 2.12 | 0.17 | 1.65 | 1.31 |
| 13 | 0.73 | Tl 52% | 2.91 | 1.72 | 2.54 | 2.39 |
| 14 | 0.75 | I 48% | 2.73 | 0.53 | 0.08 | 1.11 |
| 15 | 0.75 | Tl 48% | 1.89 | 0.41 | 2.29 | 1.53 |
| 16 | 0.78 | Tl 48% | 3.20 | 2.44 | 1.05 | 2.23 |
| 17 | 0.78 | Tl 46% | 3.20 | 2.44 | 1.05 | 2.23 |
| 18 | 0.80 | Tl 65% | 2.49 | 2.84 | 2.96 | 2.76 |
| 19 | 0.82 | I 50% | 1.13 | 0.52 | 4.12 | 1.92 |
| 20 | 0.83 | Tl 47% | 2.11 | 2.23 | 3.14 | 2.49 |
| 21 | 0.84 | Tl 60% | 3.49 | 2.92 | 3.66 | 3.36 |
| 22 | 0.86 | Tl 68% | 3.27 | 1.89 | 3.73 | 2.96 |
| 23 | 0.90 | Tl 50% | 2.24 | 2.26 | 2.96 | 2.49 |
| 24 | 0.90 | Tl 55% | 2.24 | 2.26 | 2.96 | 2.49 |
| 25 | 0.91 | I 48% | 2.45 | 2.13 | 3.35 | 2.64 |
| 26 | 0.92 | Tl 58% | 2.45 | 2.13 | 3.35 | 2.64 |
| 27 | 0.93 | Tl 54% | 2.10 | 2.21 | 3.20 | 2.50 |
| 28 | 0.96 | I 64% | 2.19 | 2.49 | 2.70 | 2.46 |
| 29 | 0.99 | I 64% | 2.78 | 2.99 | 2.74 | 2.84 |
| 30 | 1.00 | I 61% | 2.62 | 3.48 | 1.82 | 2.64 |
| 31 | 1.02 | I 39% | 2.76 | 2.32 | 1.78 | 2.29 |
| 32 | 1.03 | Tl 64% | 2.50 | 2.62 | 1.25 | 2.12 |
| 33 | 1.05 | Tl 68% | 2.58 | 1.41 | 5.37 | 3.12 |
| 34 | 1.08 | I 76% | 1.55 | 2.86 | 1.48 | 1.96 |
| 35 | 1.09 | I 44% | 1.55 | 2.68 | 2.78 | 2.34 |
| 36 | 1.09 | Tl 54% | 1.55 | 2.68 | 2.78 | 2.34 |
| 37 | 1.12 | Tl 45% | 3.23 | 3.21 | 2.06 | 2.83 |
| 38 | 1.15 | I 73% | 1.74 | 2.57 | 2.35 | 2.22 |
| 39 | 1.17 | I 52% | 3.07 | 2.13 | 2.87 | 2.69 |
| 40 | 1.20 | Tl 61% | 2.96 | 2.76 | 1.17 | 2.30 |
| 41 | 1.24 | I 58% | 1.82 | 2.88 | 2.11 | 2.27 |
| 42 | 1.26 | I 53% | 1.43 | 1.80 | 3.61 | 2.28 |
| 43 | 1.27 | I 48% | 1.99 | 2.20 | 2.00 | 2.06 |
| 44 | 1.27 | I 60% | 1.99 | 2.20 | 2.00 | 2.06 |
| 45 | 1.27 | I 70% | 1.99 | 2.20 | 2.00 | 2.06 |
| 46 | 1.30 | I 63% | 2.94 | 2.33 | 2.81 | 2.69 |
| 47 | 1.32 | I 80% | 2.80 | 1.86 | 1.87 | 2.17 |
| 48 | 1.36 | I 64% | 3.54 | 2.17 | 2.38 | 2.70 |
| 49 | 1.38 | I 80% | 1.61 | 2.72 | 1.89 | 2.07 |
| 50 | 1.41 | I 62% | 2.92 | 1.47 | 3.44 | 2.61 |
| 51 | 1.42 | I 61% | 1.59 | 3.03 | 2.81 | 2.48 |
| 52 | 1.46 | I 67% | 2.39 | 1.68 | 3.13 | 2.40 |
| 53 | 1.47 | I 78% | 1.03 | 2.63 | 0.61 | 1.42 |
| 54 | 1.48 | I 56% | 2.64 | 1.14 | 1.94 | 1.91 |
| 55 | 1.50 | I 59% | 3.20 | 2.97 | 2.90 | 3.03 |
| 56 | 1.53 | I 70% | 2.19 | 1.93 | 2.84 | 2.32 |
| 57 | 1.53 | I 60% | 2.36 | 2.19 | 2.05 | 2.20 |
| 58 | 1.55 | I 40% | 1.79 | 1.05 | 1.34 | 1.39 |
| 59 | 1.60 | I 80% | 0.49 | 0.70 | 0.64 | 0.61 |
| 60 | 1.61 | I 57% | 1.90 | 2.90 | 1.47 | 2.09 |
| 61 | 1.64 | I 74% | 1.75 | 2.85 | 2.08 | 2.23 |
| 62 | 1.66 | I 62% | 1.09 | 1.30 | 1.89 | 1.42 |
| 63 | 1.71 | I 80% | 1.64 | 3.64 | 1.43 | 2.23 |
| 64 | 1.76 | I 67% | 1.77 | 1.40 | 1.64 | 1.60 |
| 65 | 1.79 | I 81% | 1.46 | 1.20 | 1.92 | 1.53 |
| 66 | 1.81 | I 73% | 2.14 | 1.20 | 3.43 | 2.25 |
| 67 | 1.82 | I 70% | 2.17 | 2.88 | 1.80 | 2.29 |
| 68 | 1.83 | I 49% | 2.12 | 1.52 | 2.49 | 2.04 |
| 69 | 1.85 | I 86% | 1.91 | 2.56 | 1.46 | 1.98 |
| 70 | 1.87 | I 83% | 1.06 | 1.31 | 2.34 | 1.57 |
| 71 | 1.90 | Rb 52% | 3.05 | 1.70 | 3.02 | 2.59 |
| 72 | 1.95 | I 83% | 2.02 | 1.27 | 1.88 | 1.72 |
| 73 | 1.99 | I 83% | 2.14 | 0.98 | 1.06 | 1.39 |
| 74 | 2.00 | I 64% | 2.75 | 1.72 | 2.64 | 2.37 |
| 75 | 2.03 | I 89% | 2.74 | 1.72 | 1.08 | 1.85 |
| 76 | 2.04 | I 89% | 1.50 | 1.05 | 1.64 | 1.40 |
| 77 | 2.08 | I 92% | 0.88 | 1.70 | 2.59 | 1.72 |
| 78 | 2.11 | I 88% | 1.39 | 1.11 | 1.83 | 1.44 |
| 79 | 2.15 | I 83% | 1.37 | 0.68 | 1.37 | 1.14 |
| 80 | 2.16 | I 90% | 0.88 | 0.25 | 0.88 | 0.67 |
| 81 | 2.20 | I 89% | 0.58 | 0.91 | 1.78 | 1.09 |
| 82 | 2.23 | I 90% | 0.76 | 0.61 | 1.35 | 0.91 |
| 83 | 2.34 | I 89% | 2.10 | 1.85 | 1.68 | 1.88 |
| 84 | 2.34 | I 95% | 2.10 | 1.85 | 1.68 | 1.88 |
| 85 | 2.34 | I 87% | 2.10 | 1.85 | 1.68 | 1.88 |
| 86 | 2.36 | I 95% | 1.66 | 1.16 | 1.61 | 1.48 |
| 87 | 2.41 | I 91% | 2.36 | 2.38 | 1.54 | 2.09 |
| 88 | 2.43 | I 91% | 1.50 | 1.22 | 1.79 | 1.50 |
| 89 | 2.45 | I 94% | 2.18 | 1.74 | 1.53 | 1.82 |
| 90 | 3.41 | I 86% | 0.52 | 1.02 | 0.39 | 0.64 |
| 91 | 3.48 | I 98% | 0.57 | 0.63 | 0.51 | 0.57 |
| 92 | 3.51 | I 97% | 0.71 | 0.53 | 0.52 | 0.59 |
| 93 | 3.55 | I 99% | 0.75 | 0.37 | 0.71 | 0.61 |
| 94 | 3.65 | I 90% | 0.75 | 0.71 | 0.67 | 0.71 |
| 95 | 4.56 | I 70% | 0.39 | 0.95 | 0.20 | 0.52 |
| 96 | 6.07 | Hg 81% | 0.21 | 0.62 | −0.01 | 0.27 |
| 97 | 7.35 | Mg 89% | 0.95 | −0.10 | 0.48 | 0.45 |
| 98 | 7.36 | Mg 87% | 0.39 | 0.70 | 0.35 | 0.48 |
| 99 | 7.50 | Mg 89% | 0.91 | −0.07 | 1.08 | 0.64 |
| 100 | 7.58 | Mg 87% | 0.65 | 0.50 | 0.51 | 0.55 |
| 101 | 7.63 | Mg 87% | 0.76 | 0.79 | 0.50 | 0.68 |
| 102 | 7.70 | Mg 89% | 0.84 | −0.02 | 0.84 | 0.55 |
| 103 | 7.73 | Mg 88% | 0.69 | 0.55 | 0.59 | 0.61 |
| 104 | 7.84 | Mg 89% | 0.72 | 0.11 | 0.65 | 0.49 |
| 105 | 8.20 | Mg 90% | 0.31 | 0.22 | 0.27 | 0.27 |
| 106 | 8.32 | Mg 90% | 0.31 | 0.43 | 0.20 | 0.31 |
| 107 | 8.49 | Mg 90% | 0.39 | 0.40 | 0.12 | 0.30 |
| 108 | 8.53 | Mg 90% | 0.32 | 0.31 | 0.20 | 0.28 |

Over the whole mesh, with the branches numbered by frequency at each wave vector:

| Branch | Range (THz) | Mean γ | Its standard deviation | Heat capacity at 300 K (k) | Mostly |
| --- | --- | --- | --- | --- | --- |
| 1 | 0.06 to 0.42 | 6.95 | 4.19 | 0.989 | I 51% |
| 2 | 0.11 to 0.44 | 5.06 | 2.53 | 1.000 | I 45% |
| 3 | 0.19 to 0.47 | 5.43 | 3.14 | 1.000 | Tl 53% |
| 4 | 0.32 to 0.51 | 3.78 | 2.03 | 1.000 | Tl 50% |
| 5 | 0.42 to 0.55 | 3.09 | 0.66 | 0.999 | Tl 49% |
| 6 | 0.43 to 0.59 | 2.75 | 0.57 | 0.999 | Tl 44% |
| 7 | 0.52 to 0.61 | 2.43 | 0.51 | 0.999 | Tl 49% |
| 8 | 0.55 to 0.64 | 2.20 | 0.49 | 0.999 | Tl 44% |
| 9 | 0.59 to 0.67 | 2.29 | 0.39 | 0.999 | Tl 49% |
| 10 | 0.62 to 0.69 | 2.11 | 0.42 | 0.999 | Tl 45% |
| 11 | 0.65 to 0.71 | 2.00 | 0.39 | 0.999 | Tl 45% |
| 12 | 0.67 to 0.73 | 2.00 | 0.49 | 0.999 | I 41% |
| 13 | 0.70 to 0.76 | 2.11 | 0.42 | 0.999 | Tl 42% |
| 14 | 0.72 to 0.77 | 2.03 | 0.50 | 0.999 | Tl 40% |
| 15 | 0.74 to 0.80 | 2.17 | 0.39 | 0.999 | Tl 43% |
| 16 | 0.76 to 0.81 | 2.35 | 0.45 | 0.999 | Tl 44% |
| 17 | 0.77 to 0.83 | 2.38 | 0.54 | 0.999 | I 42% |
| 18 | 0.79 to 0.85 | 2.46 | 0.56 | 0.999 | I 43% |
| 19 | 0.81 to 0.86 | 2.27 | 0.34 | 0.999 | Tl 45% |
| 20 | 0.83 to 0.87 | 2.43 | 0.30 | 0.998 | Tl 46% |
| 21 | 0.84 to 0.88 | 2.39 | 0.36 | 0.998 | Tl 47% |
| 22 | 0.85 to 0.90 | 2.41 | 0.33 | 0.998 | Tl 47% |
| 23 | 0.87 to 0.91 | 2.45 | 0.29 | 0.998 | Tl 49% |
| 24 | 0.88 to 0.93 | 2.45 | 0.33 | 0.998 | Tl 49% |
| 25 | 0.90 to 0.94 | 2.40 | 0.34 | 0.998 | Tl 48% |
| 26 | 0.92 to 0.96 | 2.41 | 0.32 | 0.998 | Tl 48% |
| 27 | 0.93 to 0.97 | 2.50 | 0.32 | 0.998 | Tl 48% |
| 28 | 0.95 to 0.99 | 2.51 | 0.25 | 0.998 | Tl 46% |
| 29 | 0.96 to 1.00 | 2.52 | 0.27 | 0.998 | Tl 45% |
| 30 | 0.97 to 1.02 | 2.44 | 0.31 | 0.998 | I 48% |
| 31 | 0.99 to 1.04 | 2.44 | 0.26 | 0.998 | I 46% |
| 32 | 1.01 to 1.06 | 2.43 | 0.22 | 0.998 | I 48% |
| 33 | 1.02 to 1.06 | 2.41 | 0.24 | 0.998 | I 48% |
| 34 | 1.05 to 1.09 | 2.44 | 0.28 | 0.998 | I 52% |
| 35 | 1.07 to 1.11 | 2.35 | 0.21 | 0.997 | I 50% |
| 36 | 1.08 to 1.13 | 2.40 | 0.25 | 0.997 | I 50% |
| 37 | 1.11 to 1.15 | 2.48 | 0.19 | 0.997 | I 56% |
| 38 | 1.12 to 1.16 | 2.42 | 0.17 | 0.997 | I 58% |
| 39 | 1.14 to 1.17 | 2.41 | 0.15 | 0.997 | I 57% |
| 40 | 1.17 to 1.20 | 2.39 | 0.18 | 0.997 | I 55% |
| 41 | 1.18 to 1.23 | 2.30 | 0.19 | 0.997 | I 56% |
| 42 | 1.20 to 1.26 | 2.24 | 0.19 | 0.997 | I 56% |
| 43 | 1.22 to 1.29 | 2.18 | 0.18 | 0.997 | I 54% |
| 44 | 1.24 to 1.30 | 2.21 | 0.15 | 0.997 | I 52% |
| 45 | 1.26 to 1.32 | 2.17 | 0.18 | 0.996 | I 54% |
| 46 | 1.28 to 1.35 | 2.18 | 0.13 | 0.996 | I 51% |
| 47 | 1.32 to 1.37 | 2.16 | 0.15 | 0.996 | I 61% |
| 48 | 1.34 to 1.38 | 2.17 | 0.19 | 0.996 | I 56% |
| 49 | 1.36 to 1.41 | 2.07 | 0.19 | 0.996 | I 59% |
| 50 | 1.39 to 1.44 | 2.05 | 0.20 | 0.996 | I 58% |
| 51 | 1.42 to 1.46 | 2.11 | 0.15 | 0.996 | I 61% |
| 52 | 1.44 to 1.50 | 2.06 | 0.15 | 0.995 | I 59% |
| 53 | 1.46 to 1.53 | 2.09 | 0.21 | 0.995 | I 62% |
| 54 | 1.47 to 1.55 | 2.13 | 0.20 | 0.995 | I 62% |
| 55 | 1.50 to 1.58 | 2.12 | 0.22 | 0.995 | I 63% |
| 56 | 1.51 to 1.59 | 2.06 | 0.16 | 0.995 | I 63% |
| 57 | 1.53 to 1.62 | 2.04 | 0.20 | 0.995 | I 63% |
| 58 | 1.55 to 1.64 | 2.02 | 0.25 | 0.995 | I 63% |
| 59 | 1.60 to 1.65 | 1.96 | 0.40 | 0.994 | I 65% |
| 60 | 1.62 to 1.67 | 1.95 | 0.25 | 0.994 | I 66% |
| 61 | 1.64 to 1.71 | 1.81 | 0.22 | 0.994 | I 75% |
| 62 | 1.67 to 1.73 | 1.89 | 0.22 | 0.994 | I 73% |
| 63 | 1.70 to 1.76 | 1.91 | 0.25 | 0.994 | I 75% |
| 64 | 1.71 to 1.78 | 1.91 | 0.17 | 0.993 | I 76% |
| 65 | 1.76 to 1.79 | 1.85 | 0.17 | 0.993 | I 74% |
| 66 | 1.77 to 1.83 | 2.04 | 0.18 | 0.993 | I 72% |
| 67 | 1.80 to 1.84 | 1.93 | 0.19 | 0.993 | I 75% |
| 68 | 1.83 to 1.86 | 1.87 | 0.17 | 0.993 | I 77% |
| 69 | 1.85 to 1.91 | 1.88 | 0.20 | 0.993 | I 77% |
| 70 | 1.87 to 1.93 | 1.79 | 0.22 | 0.992 | I 75% |
| 71 | 1.90 to 1.96 | 2.08 | 0.25 | 0.992 | I 69% |
| 72 | 1.92 to 1.97 | 1.76 | 0.25 | 0.992 | I 75% |
| 73 | 1.94 to 1.99 | 1.66 | 0.26 | 0.992 | I 77% |
| 74 | 1.96 to 2.02 | 1.59 | 0.25 | 0.992 | I 81% |
| 75 | 1.99 to 2.04 | 1.54 | 0.23 | 0.991 | I 84% |
| 76 | 2.01 to 2.07 | 1.60 | 0.18 | 0.991 | I 85% |
| 77 | 2.04 to 2.10 | 1.58 | 0.16 | 0.991 | I 85% |
| 78 | 2.05 to 2.13 | 1.29 | 0.17 | 0.991 | I 87% |
| 79 | 2.09 to 2.16 | 1.21 | 0.18 | 0.990 | I 88% |
| 80 | 2.10 to 2.18 | 1.12 | 0.23 | 0.990 | I 87% |
| 81 | 2.15 to 2.22 | 1.23 | 0.15 | 0.990 | I 87% |
| 82 | 2.22 to 2.26 | 1.38 | 0.13 | 0.989 | I 89% |
| 83 | 2.26 to 2.33 | 1.63 | 0.12 | 0.989 | I 91% |
| 84 | 2.32 to 2.36 | 1.73 | 0.15 | 0.988 | I 91% |
| 85 | 2.34 to 2.38 | 1.77 | 0.16 | 0.988 | I 92% |
| 86 | 2.36 to 2.43 | 1.70 | 0.16 | 0.988 | I 91% |
| 87 | 2.40 to 2.45 | 1.78 | 0.15 | 0.988 | I 91% |
| 88 | 2.43 to 2.48 | 1.62 | 0.21 | 0.987 | I 90% |
| 89 | 2.45 to 2.54 | 1.80 | 0.17 | 0.987 | I 88% |
| 90 | 3.42 to 3.48 | 0.67 | 0.05 | 0.975 | I 87% |
| 91 | 3.47 to 3.51 | 0.62 | 0.05 | 0.974 | I 95% |
| 92 | 3.50 to 3.53 | 0.60 | 0.03 | 0.974 | I 97% |
| 93 | 3.54 to 3.58 | 0.62 | 0.01 | 0.973 | I 97% |
| 94 | 3.59 to 3.64 | 0.66 | 0.02 | 0.973 | I 94% |
| 95 | 4.56 to 4.61 | 0.51 | 0.00 | 0.956 | I 70% |
| 96 | 6.05 to 6.07 | 0.28 | 0.00 | 0.925 | Hg 81% |
| 97 | 7.31 to 7.40 | 0.49 | 0.03 | 0.892 | Mg 87% |
| 98 | 7.36 to 7.41 | 0.45 | 0.02 | 0.891 | Mg 88% |
| 99 | 7.50 to 7.55 | 0.64 | 0.02 | 0.887 | Mg 88% |
| 100 | 7.52 to 7.64 | 0.59 | 0.04 | 0.886 | Mg 87% |
| 101 | 7.62 to 7.69 | 0.63 | 0.04 | 0.884 | Mg 87% |
| 102 | 7.69 to 7.74 | 0.58 | 0.03 | 0.882 | Mg 88% |
| 103 | 7.71 to 7.80 | 0.56 | 0.05 | 0.881 | Mg 88% |
| 104 | 7.79 to 7.84 | 0.51 | 0.04 | 0.879 | Mg 88% |
| 105 | 8.20 to 8.29 | 0.27 | 0.01 | 0.867 | Mg 89% |
| 106 | 8.29 to 8.38 | 0.31 | 0.01 | 0.865 | Mg 90% |
| 107 | 8.47 to 8.67 | 0.29 | 0.01 | 0.858 | Mg 90% |
| 108 | 8.51 to 8.91 | 0.26 | 0.01 | 0.854 | Mg 90% |

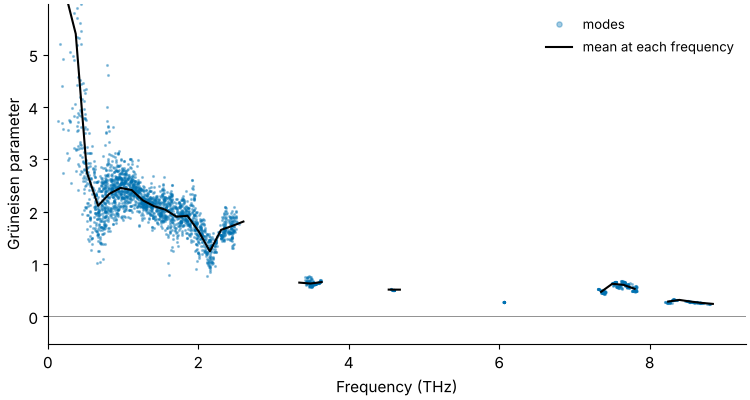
The volume Grüneisen parameters of 2,500 modes of S253 picked at random from the mesh, of which 21 lie outside the plot. A positive one softens as the crystal swells. Modes with a negative one hold 0.0% of the heat capacity at 300 K.

#### Expansion to first order

Warming at a fixed cell builds up a thermal pressure, positive in compression, whose slope with temperature is Σ c·γᵢ/V over the modes, where c is a mode's heat capacity. Letting the cell yield turns that into α = S·Σ c·γ/V. At 300 K, Cv = 2.9405 k per atom and V = 38.663 Å³ per atom, so Cv/V = 1.0500 MPa/K.

| Direction | γ, weighted by heat capacity | Thermal pressure's slope (MPa/K) | α (10⁻⁶/K) |
| --- | --- | --- | --- |
| xx | 1.928 | 2.024 | 39.65 |
| yy | 1.777 | 1.866 | 40.68 |
| zz | 2.136 | 2.243 | 66.15 |
| yz | 0.000 | 0.000 | 0.00 |
| xz | −0.083 | −0.087 | 27.20 |
| xy | 0.000 | 0.000 | 0.00 |

The first three add up to a volume coefficient of 146.5×10⁻⁶/K, and the shears are engineering strains. The tensor's principal values are 33.9, 40.7, 71.9×10⁻⁶/K. Zero-point motion alone swells the static cell by 0.50% in volume. The heat capacity at constant pressure adds T·V·α·C·α, which is 0.2539 k per atom at 300 K.

| T (K) | γ = αBV/Cv | α along a (10⁻⁶/K) | along b | along c | α volume | Volume over the static one (%) | Cp (J/(K mol of atoms)) |
| --- | --- | --- | --- | --- | --- | --- | --- |
| 30 | 2.309 | 26.46 | 27.07 | 43.04 | 102.13 | 0.658 | 14.199 |
| 40 | 2.236 | 30.23 | 31.96 | 47.77 | 116.69 | 0.768 | 16.807 |
| 50 | 2.187 | 32.47 | 34.82 | 50.51 | 125.19 | 0.889 | 18.495 |
| 75 | 2.100 | 35.41 | 38.14 | 53.97 | 135.48 | 1.217 | 21.006 |
| 100 | 2.039 | 36.91 | 39.38 | 55.67 | 139.95 | 1.562 | 22.508 |
| 125 | 1.998 | 37.81 | 39.94 | 56.67 | 142.33 | 1.915 | 23.531 |
| 150 | 1.970 | 38.39 | 40.23 | 57.30 | 143.75 | 2.273 | 24.272 |
| 200 | 1.937 | 39.06 | 40.50 | 58.03 | 145.29 | 2.996 | 25.290 |
| 250 | 1.919 | 39.40 | 40.62 | 58.41 | 146.04 | 3.725 | 25.997 |
| 300 | 1.909 | 39.60 | 40.68 | 58.62 | 146.47 | 4.456 | 26.559 |
| 350 | 1.903 | 39.73 | 40.72 | 58.76 | 146.74 | 5.189 | 27.045 |

Under 30 K the mesh is too coarse for the few modes that count. By 400 K the strain from warming has passed 1.7% in the mean or 3% in one direction, and a theory of first order gives no value.

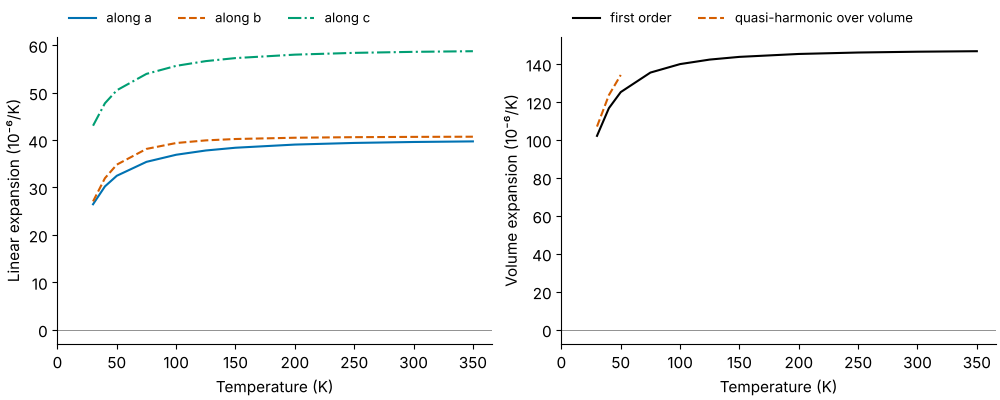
The coefficients of thermal expansion of S253, along the conventional cell's axes to first order (left) and of its volume (right). The first-order curves end before the strain from warming passes 1.7% in the mean or 3% in one direction. The quasi-harmonic curve ends where its least free energy leaves the volumes in the fit, or at 1,000 K.

#### The quasi-harmonic approximation over volume

At each of these volumes the cell's shape and the atoms were relaxed in the static potential, and the phonons were calculated again. Energies are in meV per atom, the static one being measured from the static minimum.

| Change (%) | Volume (Å³/atom) | Static energy | Static pressure (GPa) | Lowest mode (THz) | Mean (THz) | Phonons' free energy at 0 K | 300 K | 600 K | 900 K | In the fit |
| --- | --- | --- | --- | --- | --- | --- | --- | --- | --- | --- |
| −3.5 | 37.310 | 2.20 | 0.544 | 0.07 | 2.353 | 14.60 | −99.03 | −306.82 | −554.91 | yes |
| −2.0 | 37.890 | 0.69 | 0.294 | 0.06 | 2.311 | 14.33 | −101.03 | −310.81 | −560.89 | yes |
| −1.0 | 38.276 | 0.17 | 0.142 | 0.06 | 2.283 | 14.16 | −102.46 | −313.64 | −565.13 | yes |
| 0.0 | 38.663 | 0.00 | 0.000 | 0.06 | 2.256 | 13.99 | −103.94 | −316.58 | −569.54 | yes |
| 1.0 | 39.050 | 0.16 | −0.132 | 0.06 | 2.230 | 13.83 | −105.31 | −319.29 | −573.59 | yes |
| 2.0 | 39.436 | 0.63 | −0.254 | 0.11i | 2.202 | 13.66 | −106.98 | −322.59 | −578.51 | no |
| 3.5 | 40.016 | 1.85 | −0.418 | 0.15i | 2.167 | 13.44 | −108.74 | −325.97 | −583.45 | no |
| 5.0 | 40.596 | 3.63 | −0.565 | 0.18i | 2.135 | 13.25 | −110.36 | −329.08 | −588.04 | no |
| 7.0 | 41.369 | 6.79 | −0.737 | 0.22i | 2.093 | 12.99 | −112.47 | −333.04 | −593.74 | no |
| 9.5 | 42.336 | 11.47 | −0.861 | 0.01 | 2.075 | 12.87 | −114.54 | −337.61 | −601.00 | no |

Modes that are imaginary or under 0.1 THz are left out of the sums, and take their entropy with them. So the fit uses the longest run of volumes round the static one in which a real lowest mode keeps a third of its frequency, the share that is left out changes by under 0.05%, the cell relaxed, and the results lie on smooth curves.

The static energy is fitted by a third-order Birch–Murnaghan curve, which gives the calculated pressures within 0.01 GPa, and the phonons' free energy by a parabola, which misses it at 300 K by at most 0.050 meV per atom. Their sum F is least at the equilibrium volume. There B = V·∂²F/∂V², α = (∂s/∂V)/B with s the entropy, and Cp = Cv + T·V·B·α².

| T (K) | Volume (Å³/atom) | B (GPa) | α volume (10⁻⁶/K) | The same to first order | Cp (J/(K mol of atoms)) |
| --- | --- | --- | --- | --- | --- |
| 0 | 38.8569 | 13.4 | 0.0 | 0.0 | 0.000 |
| 50 | 39.0156 | 12.8 | 134.2 | 125.2 | 18.599 |

By 75 K the least free energy has left the volumes in the fit, and no value is given.

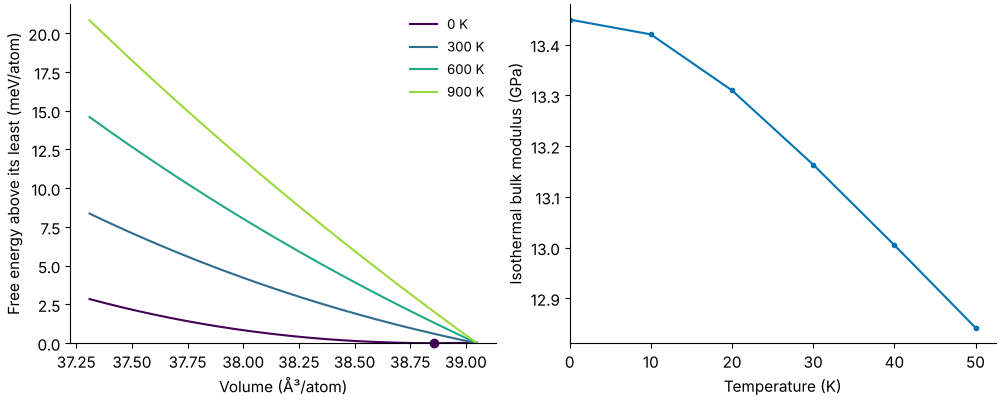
The fitted quasi-harmonic free energy of S253 against volume, each curve measured from its own lowest value, with a dot on each minimum that lies inside the range (left). The bulk modulus is the curvature at the minimum (right).

#### Error bars

The first-order calculation was repeated with a supercell of 108 atoms, a mesh of 6×6×4 and strains of ±1.0%. Its lowest mode is 0.09 THz. At 300 K the two runs give the following.

| Run | α along a (10⁻⁶/K) | along b | along c | α volume | γ = αBV/Cv | Static B (GPa) | Cp (J/(K mol of atoms)) | Entropy (J/(K mol of atoms)) |
| --- | --- | --- | --- | --- | --- | --- | --- | --- |
| Main | 39.60 | 40.68 | 58.62 | 146.47 | 1.91 | 13.69 | 26.56 | 58.88 |
| Repeated | 38.85 | 48.76 | 49.45 | 144.37 | 1.88 | 13.70 | 26.46 | 58.93 |

The potential was tested against r²SCAN+rVV10 in a cell of 36 atoms of S253, at rest and with every atom moved at random by about 0.06 Å along each axis, one way and then the opposite way. The part of the forces that changes sign is harmonic, and the part that keeps its sign is anharmonic.

| Part | DFT's rms force (eV/Å) | The potential's over DFT's, by least squares | Rms miss |
| --- | --- | --- | --- |
| Harmonic | 0.2977 | 0.97 | 4% |
| Anharmonic | 0.0697 | 0.98 | 3% |

Scaling each set of constants to match DFT gives a further row. The expansion goes as the cubic constants over the square of the harmonic ones, γ as their plain ratio, B as the harmonic ones, and the entropy as −1.5R times their logarithm.

| Value | Source | Arithmetic | Change |
| --- | --- | --- | --- |
| Volume expansion, first order (10⁻⁶/K) | supercell, mesh and strain | 144.37 − 146.47 | −2.10 |
| Volume expansion, first order (10⁻⁶/K) | the potential against DFT | 146.47 × (0.97²/0.98 − 1) | −5.84 |
| Grüneisen parameter, αBV/Cv | supercell, mesh and strain | 1.88 − 1.91 | −0.03 |
| Grüneisen parameter, αBV/Cv | the potential against DFT | 1.91 × (0.97/0.98 − 1) | −0.02 |
| Cp (J/(K mol of atoms)) | supercell, mesh and strain | 26.46 − 26.56 | −0.10 |
| Cp (J/(K mol of atoms)) | the expansion's bar | 2 × 6.21/146.47 × 2.11, which is Cp − Cv | 0.18 |
| Vibrational entropy (J/(K mol of atoms)) | supercell, mesh and strain | 58.93 − 58.88 | 0.05 |
| Vibrational entropy (J/(K mol of atoms)) | the potential against DFT | 1.5R × ln 0.97 | −0.38 |
| Static bulk modulus (GPa) | supercell, mesh and strain | 13.70 − 13.69 | 0.01 |
| Static bulk modulus (GPa) | the potential against DFT | 13.69 × (1/0.97 − 1) | 0.42 |

A value's bar is the root of the sum of the squares of its changes, and at least one in the last place that is printed.

### The polymorph's values

| At 300 K | Value | Error bar | The bar covers |
| --- | --- | --- | --- |
| Volume expansion, first order (10⁻⁶/K) | 146.5 | ±6.2 | supercell, mesh and strain; the potential against DFT |
| Grüneisen parameter, αBV/Cv | 1.91 | ±0.04 | supercell, mesh and strain; the potential against DFT |
| Cp (J/(K mol of atoms)) | 26.56 | ±0.21 | supercell, mesh and strain; the expansion's bar |
| Vibrational entropy (J/(K mol of atoms)) | 58.88 | ±0.38 | supercell, mesh and strain; the potential against DFT |
| Static bulk modulus (GPa) | 13.7 | ±0.4 | supercell, mesh and strain; the potential against DFT |
| Cp (J/(g K)) | 0.197 | ±0.002 | supercell, mesh and strain; the expansion's bar |
| Debye temperature of the hot limit, from the mean square frequency (K) | 194 | not calculated | nothing |

The linear expansion of S253 at 300 K, to first order and in 10⁻⁶/K, is:

| Run | Along a | Along b | Along c | Least principal value | Middle | Greatest |
| --- | --- | --- | --- | --- | --- | --- |
| Main | 39.6 | 40.7 | 58.6 | 33.9 | 40.7 | 71.9 |
| Repeated with other settings | 38.9 | 48.8 | 49.4 | 31.2 | 48.8 | 64.4 |

As a test, six supercells were drawn from the harmonic phonons' own distribution of displacements, with zero-point motion. This is the rms force that the harmonic constants miss in them, as a share of the whole, at the first of 100, 300 and 600 K where it passes 40%. A large share need not shift an element's mean frequency much.

| T (K) | All atoms of S253 | Mg | Rb | I | Hg | Tl |
| --- | --- | --- | --- | --- | --- | --- |
| 100 | 29% | 20% | 32% | 27% | 44% | 37% |
| 300 | 51% | 33% | 58% | 48% | 68% | 60% |

No bar covers anharmonicity beyond the quasi-harmonic level or the functional's error. The test against DFT enters only as overall ratios of the forces in a fixed cell, and strains nothing, so the potential's error can be far over these bars, most of all in the bulk modulus. For S253 the route over volume gave too little to compare with, so the expansion's bar lacks the two theories' difference, which may be its largest part. With the force constants interpolated between the supercell's own wave vectors, S253 has imaginary modes down to 0.05i THz, which are left out of any sum that meets them. They may be artefacts of that interpolation. In S253 51% of the rms force at 300 K isn't harmonic, so its values at that temperature and above are rough. For Hg in S253 44% of the rms force isn't harmonic at 100 K, so that element's motion is rough from there. No separate long-range electric term is added to the phonons, so the splitting of longitudinal from transverse optical modes is missing at Γ and rough near it. Values above room temperature assume that the phase survives.

## Thermal conductivity of the lattice of polymorph S253

The phonons here are calculated in the learned interatomic potential that was used for the structure search.

Phonons carry heat in two ways. Each mode travels as a particle until it is scattered, which gives κ = Σ c·v·v·τ/V from its heat capacity c, group velocity v and lifetime τ. Where branches lie closer together than their widths, heat also passes between them like a wave. That second part, the coherence, comes from the terms of the Green–Kubo formula that join two different branches at one wave vector, each weighted by a Lorentzian of their difference in frequency with the sum of their widths. It is negligible in simple crystals, but its share grows with temperature, and it can dominate in large or soft cells. Both need the modes' widths, and so the cubic part of the energy.

### Polymorph S253

The structure (36 atoms in the primitive cell) is at rest in the potential, and its harmonic constants come from a supercell of 144 atoms.

#### How anharmonic it is

Six supercells were drawn at each temperature from the harmonic phonons' own distribution of displacements, with zero-point motion and without modes under 0.3 THz. The measure is the rms of the force that the harmonic constants miss, over the rms of the whole force. Perturbation theory is taken here to be rough where that passes 0.4.

| T (K) | All atoms | Mg | Rb | I | Hg | Tl |
| --- | --- | --- | --- | --- | --- | --- |
| 100 | 0.287 | 0.196 | 0.317 | 0.268 | 0.441 | 0.368 |
| 300 | 0.510 | 0.333 | 0.579 | 0.479 | 0.680 | 0.598 |
| 600 | 0.650 | 0.396 | 0.676 | 0.649 | 0.524 | 0.778 |

#### Third-order force constants

Each atom of the primitive cell was moved by ±0.03 Å along each axis, together with each atom within 6.60 Å of it, in a supercell of 108 atoms. That took 35,784 supercells. From the force F on a third atom, Φ = −[F(+,+) − F(+,−) − F(−,+) + F(−,−)]/(4h²), where h is the step. The constants were kept for the 13,476 ordered sets of three atoms, the first in the primitive cell, that all lie within that range of one another. They should not depend on the order of the three, and averaging over the orders changed them by 2.34%. They should also sum to zero over any one atom, since moving the whole crystal costs nothing. The cut-off breaks that rule slightly, and restoring it changed them by 1.74%.

#### Widths

A mode decays into two others, or merges with one, at a rate given by the golden rule, and its width is that rate over 2π. The sum runs over a mesh of 144 wave vectors, of which 60 are distinct, with tetrahedra for the conservation of energy. Natural isotopes add a width that doesn't depend on temperature. Widths here are full widths in THz, and a lifetime is τ = 1/(2π × width). These are the optical modes at Γ. The rule fails for a mode that is wider than its frequency, and overstates the isotopes' width in a flat branch. No separate long-range electric term is added to the phonons, so the splitting of longitudinal from transverse optical modes is missing at Γ and rough near it.

| Mode | THz | Width at 100 K | 300 K | 600 K | From isotopes | Lifetime at 300 K (ps) |
| --- | --- | --- | --- | --- | --- | --- |
| 4 | 0.32 | 0.0867 | 0.2643 | overdamped | 0.0000 | 0.602 |
| 5 | 0.50 | 0.0614 | 0.1876 | 0.3758 | 0.0000 | 0.849 |
| 6 | 0.51 | 0.0601 | 0.1841 | 0.3690 | 0.0000 | 0.864 |
| 7 | 0.56 | 0.0720 | 0.2187 | 0.4379 | 0.0000 | 0.728 |
| 8 | 0.59 | 0.0575 | 0.1755 | 0.3516 | 0.0000 | 0.907 |
| 9 | 0.63 | 0.0374 | 0.1142 | 0.2287 | 0.0000 | 1.39 |
| 10 | 0.64 | 0.0516 | 0.1573 | 0.3151 | 0.0000 | 1.01 |
| 11 | 0.68 | 0.0824 | 0.2509 | 0.5026 | 0.0000 | 0.634 |
| 12 | 0.70 | 0.0666 | 0.2023 | 0.4051 | 0.0000 | 0.787 |
| 13 | 0.73 | 0.0527 | 0.1613 | 0.3232 | 0.0000 | 0.987 |
| 14 | 0.75 | 0.0551 | 0.1680 | 0.3365 | 0.0000 | 0.947 |
| 15 | 0.75 | 0.0610 | 0.1856 | 0.3716 | 0.0000 | 0.858 |
| 16 | 0.78 | 0.0796 | 0.2419 | 0.4844 | 0.0000 | 0.658 |
| 17 | 0.78 | 0.0629 | 0.1918 | 0.3842 | 0.0000 | 0.830 |
| 18 | 0.80 | 0.0490 | 0.1496 | 0.2997 | 0.0000 | 1.06 |
| 19 | 0.82 | 0.1024 | 0.3106 | 0.6218 | 0.0000 | 0.512 |
| 20 | 0.83 | 0.0578 | 0.1764 | 0.3533 | 0.0000 | 0.902 |
| 21 | 0.84 | 0.0808 | 0.2459 | 0.4925 | 0.0000 | 0.647 |
| 22 | 0.86 | 0.0938 | 0.2863 | 0.5737 | 0.0000 | 0.556 |
| 23 | 0.90 | 0.1004 | 0.3050 | 0.6106 | 0.0000 | 0.522 |
| 24 | 0.90 | 0.0395 | 0.1208 | 0.2423 | 0.0000 | 1.32 |
| 25 | 0.91 | 0.1317 | 0.3980 | 0.7966 | 0.0000 | 0.400 |
| 26 | 0.92 | 0.0596 | 0.1819 | 0.3643 | 0.0000 | 0.875 |
| 27 | 0.93 | 0.0738 | 0.2243 | 0.4491 | 0.0000 | 0.710 |
| 28 | 0.96 | 0.0757 | 0.2309 | 0.4626 | 0.0000 | 0.689 |
| 29 | 0.99 | 0.0790 | 0.2403 | 0.4813 | 0.0000 | 0.662 |
| 30 | 1.00 | 0.0641 | 0.1949 | 0.3904 | 0.0000 | 0.816 |
| 31 | 1.02 | 0.1111 | 0.3377 | 0.6764 | 0.0001 | 0.471 |
| 32 | 1.03 | 0.0981 | 0.2969 | 0.5943 | 0.0000 | 0.536 |
| 33 | 1.05 | 0.0775 | 0.2352 | 0.4711 | 0.0000 | 0.676 |
| 34 | 1.08 | 0.0871 | 0.2643 | 0.5292 | 0.0000 | 0.602 |
| 35 | 1.09 | 0.0770 | 0.2328 | 0.4660 | 0.0000 | 0.684 |
| 36 | 1.09 | 0.0872 | 0.2652 | 0.5313 | 0.0000 | 0.600 |
| 37 | 1.12 | 0.1193 | 0.3613 | 0.7233 | 0.0000 | 0.440 |
| 38 | 1.15 | 0.0968 | 0.2926 | 0.5856 | 0.0000 | 0.544 |
| 39 | 1.17 | 0.0931 | 0.2813 | 0.5631 | 0.0000 | 0.566 |
| 40 | 1.20 | 0.0861 | 0.2600 | 0.5202 | 0.0001 | 0.612 |
| 41 | 1.24 | 0.0764 | 0.2317 | 0.4638 | 0.0000 | 0.687 |
| 42 | 1.26 | 0.1049 | 0.3164 | 0.6331 | 0.0001 | 0.503 |
| 43 | 1.27 | 0.1193 | 0.3612 | 0.7230 | 0.0000 | 0.441 |
| 44 | 1.27 | 0.1328 | 0.4001 | 0.8006 | 0.0000 | 0.398 |
| 45 | 1.27 | 0.0778 | 0.2357 | 0.4718 | 0.0000 | 0.675 |
| 46 | 1.30 | 0.1132 | 0.3406 | 0.6813 | 0.0000 | 0.467 |
| 47 | 1.32 | 0.0919 | 0.2791 | 0.5588 | 0.0000 | 0.570 |
| 48 | 1.36 | 0.1527 | 0.4588 | 0.9177 | 0.0000 | 0.347 |
| 49 | 1.38 | 0.0928 | 0.2799 | 0.5602 | 0.0000 | 0.568 |
| 50 | 1.41 | 0.1362 | 0.4096 | 0.8194 | 0.0000 | 0.389 |
| 51 | 1.42 | 0.1519 | 0.4572 | 0.9146 | 0.0000 | 0.348 |
| 52 | 1.46 | 0.1284 | 0.3856 | 0.7713 | 0.0000 | 0.413 |
| 53 | 1.47 | 0.1217 | 0.3663 | 0.7328 | 0.0000 | 0.434 |
| 54 | 1.48 | 0.1634 | 0.4904 | 0.9809 | 0.0002 | 0.324 |
| 55 | 1.50 | 0.1480 | 0.4467 | 0.8940 | 0.0001 | 0.356 |
| 56 | 1.53 | 0.1276 | 0.3826 | 0.7652 | 0.0001 | 0.416 |
| 57 | 1.53 | 0.2152 | 0.6453 | 1.2905 | 0.0003 | 0.247 |
| 58 | 1.55 | 0.1413 | 0.4239 | 0.8478 | 0.0001 | 0.375 |
| 59 | 1.60 | 0.1389 | 0.4175 | 0.8353 | 0.0000 | 0.381 |
| 60 | 1.61 | 0.1169 | 0.3499 | 0.6997 | 0.0005 | 0.454 |
| 61 | 1.64 | 0.1141 | 0.3419 | 0.6836 | 0.0001 | 0.465 |
| 62 | 1.66 | 0.0924 | 0.2767 | 0.5534 | 0.0001 | 0.575 |
| 63 | 1.71 | 0.1327 | 0.3970 | 0.7939 | 0.0001 | 0.401 |
| 64 | 1.76 | 0.1084 | 0.3237 | 0.6472 | 0.0001 | 0.492 |
| 65 | 1.79 | 0.1113 | 0.3324 | 0.6645 | 0.0001 | 0.479 |
| 66 | 1.81 | 0.1603 | 0.4773 | 0.9540 | 0.0000 | 0.333 |
| 67 | 1.82 | 0.1032 | 0.3081 | 0.6161 | 0.0002 | 0.516 |
| 68 | 1.83 | 0.1168 | 0.3481 | 0.6958 | 0.0005 | 0.457 |
| 69 | 1.85 | 0.1267 | 0.3775 | 0.7546 | 0.0000 | 0.422 |
| 70 | 1.87 | 0.0899 | 0.2677 | 0.5351 | 0.0001 | 0.594 |
| 71 | 1.90 | 0.1362 | 0.4055 | 0.8105 | 0.0002 | 0.392 |
| 72 | 1.95 | 0.1057 | 0.3149 | 0.6293 | 0.0000 | 0.505 |
| 73 | 1.99 | 0.1057 | 0.3139 | 0.6272 | 0.0000 | 0.507 |
| 74 | 2.00 | 0.1333 | 0.3959 | 0.7910 | 0.0002 | 0.402 |
| 75 | 2.03 | 0.1189 | 0.3539 | 0.7073 | 0.0001 | 0.450 |
| 76 | 2.04 | 0.1151 | 0.3417 | 0.6828 | 0.0000 | 0.466 |
| 77 | 2.08 | 0.1285 | 0.3815 | 0.7622 | 0.0000 | 0.417 |
| 78 | 2.11 | 0.1212 | 0.3595 | 0.7183 | 0.0000 | 0.443 |
| 79 | 2.15 | 0.0817 | 0.2416 | 0.4825 | 0.0001 | 0.658 |
| 80 | 2.16 | 0.1036 | 0.3066 | 0.6124 | 0.0000 | 0.519 |
| 81 | 2.20 | 0.0762 | 0.2249 | 0.4492 | 0.0001 | 0.707 |
| 82 | 2.23 | 0.0956 | 0.2819 | 0.5630 | 0.0000 | 0.564 |
| 83 | 2.34 | 0.0920 | 0.2710 | 0.5411 | 0.0000 | 0.587 |
| 84 | 2.34 | 0.1200 | 0.3539 | 0.7068 | 0.0000 | 0.450 |
| 85 | 2.34 | 0.1024 | 0.3014 | 0.6018 | 0.0000 | 0.528 |
| 86 | 2.36 | 0.1255 | 0.3698 | 0.7383 | 0.0000 | 0.430 |
| 87 | 2.41 | 0.1109 | 0.3263 | 0.6513 | 0.0000 | 0.488 |
| 88 | 2.43 | 0.1498 | 0.4403 | 0.8789 | 0.0000 | 0.361 |
| 89 | 2.45 | 0.1046 | 0.3079 | 0.6146 | 0.0000 | 0.517 |
| 90 | 3.41 | 0.0310 | 0.0925 | 0.1850 | 0.0000 | 1.72 |
| 91 | 3.48 | 0.0313 | 0.0899 | 0.1791 | 0.0000 | 1.77 |
| 92 | 3.51 | 0.0261 | 0.0754 | 0.1502 | 0.0000 | 2.11 |
| 93 | 3.55 | 0.0377 | 0.1078 | 0.2147 | 0.0000 | 1.48 |
| 94 | 3.65 | 0.0314 | 0.0908 | 0.1810 | 0.0000 | 1.75 |
| 95 | 4.56 | 0.0253 | 0.0749 | 0.1497 | 0.0002 | 2.12 |
| 96 | 6.07 | 0.0085 | 0.0230 | 0.0454 | 0.0000 | 6.93 |
| 97 | 7.35 | 0.0825 | 0.2711 | 0.5478 | 0.1268 | 0.400 |
| 98 | 7.36 | 0.1002 | 0.3312 | 0.6696 | 0.4143 | 0.213 |
| 99 | 7.50 | 0.0891 | 0.2992 | 0.6061 | 0.0000 | 0.532 |
| 100 | 7.58 | 0.0381 | 0.1262 | 0.2553 | 0.2134 | 0.469 |
| 101 | 7.63 | 0.0869 | 0.2768 | 0.5576 | 0.4752 | 0.212 |
| 102 | 7.70 | 0.0386 | 0.1227 | 0.2470 | the rule fails | none |
| 103 | 7.73 | 0.0472 | 0.1529 | 0.3085 | 0.3098 | 0.344 |
| 104 | 7.84 | 0.0796 | 0.2420 | 0.4848 | 0.0089 | 0.634 |
| 105 | 8.20 | 0.0974 | 0.2758 | 0.5480 | 0.0741 | 0.455 |
| 106 | 8.32 | 0.1652 | 0.4565 | 0.9045 | the rule fails | none |
| 107 | 8.49 | 0.1363 | 0.3717 | 0.7352 | 0.4563 | 0.192 |
| 108 | 8.53 | 0.1804 | 0.4919 | 0.9731 | 0.3857 | 0.181 |

Over the whole mesh at 300 K, with the branches numbered by frequency and the means weighted by heat capacity:

| Branch | Mean THz | Heat capacity (kJ/(m³ K)) | Mean speed (km/s) | Mean width (THz) | Particle conductivity (mW/(m K)) |
| --- | --- | --- | --- | --- | --- |
| 1 | 0.30 | 9.8 | 0.649 | 0.1623 | 4.7 |
| 2 | 0.35 | 9.8 | 0.485 | 0.1663 | 3.8 |
| 3 | 0.40 | 9.8 | 0.430 | 0.1646 | 2.9 |
| 4 | 0.44 | 9.9 | 0.377 | 0.1830 | 1.5 |
| 5 | 0.49 | 9.9 | 0.287 | 0.1769 | 0.6 |
| 6 | 0.52 | 9.9 | 0.258 | 0.1799 | 0.5 |
| 7 | 0.56 | 9.9 | 0.185 | 0.1730 | 0.1 |
| 8 | 0.59 | 9.9 | 0.203 | 0.1652 | 0.2 |
| 9 | 0.63 | 9.9 | 0.227 | 0.1695 | 0.2 |
| 10 | 0.66 | 9.9 | 0.164 | 0.1596 | 0.2 |
| 11 | 0.68 | 9.9 | 0.149 | 0.1690 | 0.1 |
| 12 | 0.70 | 9.9 | 0.146 | 0.1640 | 0.1 |
| 13 | 0.73 | 9.9 | 0.145 | 0.1768 | 0.1 |
| 14 | 0.75 | 9.9 | 0.120 | 0.1788 | 0.1 |
| 15 | 0.76 | 9.9 | 0.141 | 0.1916 | 0.1 |
| 16 | 0.78 | 9.9 | 0.119 | 0.2036 | 0.0 |
| 17 | 0.80 | 9.9 | 0.128 | 0.2159 | 0.0 |
| 18 | 0.81 | 9.9 | 0.137 | 0.2154 | 0.1 |
| 19 | 0.83 | 9.9 | 0.142 | 0.2066 | 0.1 |
| 20 | 0.85 | 9.9 | 0.103 | 0.2189 | 0.0 |
| 21 | 0.86 | 9.9 | 0.109 | 0.2120 | 0.0 |
| 22 | 0.88 | 9.9 | 0.115 | 0.2166 | 0.0 |
| 23 | 0.90 | 9.9 | 0.109 | 0.2229 | 0.0 |
| 24 | 0.91 | 9.9 | 0.111 | 0.2174 | 0.0 |
| 25 | 0.92 | 9.9 | 0.114 | 0.2203 | 0.0 |
| 26 | 0.94 | 9.9 | 0.122 | 0.2213 | 0.0 |
| 27 | 0.96 | 9.9 | 0.125 | 0.2317 | 0.1 |
| 28 | 0.97 | 9.9 | 0.103 | 0.2416 | 0.0 |
| 29 | 0.98 | 9.9 | 0.107 | 0.2353 | 0.0 |
| 30 | 1.00 | 9.9 | 0.114 | 0.2412 | 0.0 |
| 31 | 1.02 | 9.9 | 0.114 | 0.2493 | 0.0 |
| 32 | 1.03 | 9.9 | 0.133 | 0.2587 | 0.1 |
| 33 | 1.05 | 9.9 | 0.117 | 0.2585 | 0.0 |
| 34 | 1.07 | 9.9 | 0.104 | 0.2561 | 0.0 |
| 35 | 1.09 | 9.9 | 0.127 | 0.2598 | 0.0 |
| 36 | 1.10 | 9.9 | 0.109 | 0.2750 | 0.0 |
| 37 | 1.12 | 9.9 | 0.134 | 0.2957 | 0.0 |
| 38 | 1.14 | 9.9 | 0.116 | 0.3197 | 0.0 |
| 39 | 1.16 | 9.9 | 0.112 | 0.3147 | 0.0 |
| 40 | 1.18 | 9.9 | 0.099 | 0.3147 | 0.0 |
| 41 | 1.20 | 9.9 | 0.127 | 0.3061 | 0.0 |
| 42 | 1.22 | 9.9 | 0.142 | 0.3325 | 0.0 |
| 43 | 1.25 | 9.9 | 0.145 | 0.3172 | 0.0 |
| 44 | 1.27 | 9.9 | 0.137 | 0.3372 | 0.0 |
| 45 | 1.29 | 9.9 | 0.147 | 0.3237 | 0.0 |
| 46 | 1.31 | 9.9 | 0.133 | 0.3458 | 0.0 |
| 47 | 1.34 | 9.9 | 0.114 | 0.3237 | 0.0 |
| 48 | 1.36 | 9.9 | 0.096 | 0.3398 | 0.0 |
| 49 | 1.38 | 9.9 | 0.107 | 0.3334 | 0.0 |
| 50 | 1.41 | 9.9 | 0.123 | 0.3678 | 0.0 |
| 51 | 1.44 | 9.9 | 0.124 | 0.4044 | 0.0 |
| 52 | 1.46 | 9.9 | 0.149 | 0.4190 | 0.0 |
| 53 | 1.49 | 9.9 | 0.166 | 0.4176 | 0.0 |
| 54 | 1.52 | 9.9 | 0.151 | 0.4210 | 0.0 |
| 55 | 1.54 | 9.9 | 0.148 | 0.4295 | 0.0 |
| 56 | 1.56 | 9.9 | 0.155 | 0.4151 | 0.0 |
| 57 | 1.58 | 9.9 | 0.152 | 0.3952 | 0.0 |
| 58 | 1.61 | 9.9 | 0.142 | 0.3968 | 0.0 |
| 59 | 1.63 | 9.9 | 0.109 | 0.3811 | 0.0 |
| 60 | 1.65 | 9.9 | 0.124 | 0.3669 | 0.0 |
| 61 | 1.68 | 9.9 | 0.144 | 0.3618 | 0.0 |
| 62 | 1.70 | 9.9 | 0.128 | 0.3763 | 0.0 |
| 63 | 1.73 | 9.9 | 0.117 | 0.3566 | 0.0 |
| 64 | 1.75 | 9.9 | 0.141 | 0.3729 | 0.0 |
| 65 | 1.77 | 9.9 | 0.101 | 0.3440 | 0.0 |
| 66 | 1.80 | 9.9 | 0.107 | 0.3540 | 0.0 |
| 67 | 1.82 | 9.8 | 0.092 | 0.3431 | 0.0 |
| 68 | 1.84 | 9.8 | 0.105 | 0.3432 | 0.0 |
| 69 | 1.87 | 9.8 | 0.096 | 0.3395 | 0.0 |
| 70 | 1.89 | 9.8 | 0.123 | 0.3515 | 0.0 |
| 71 | 1.92 | 9.8 | 0.129 | 0.3662 | 0.0 |
| 72 | 1.95 | 9.8 | 0.127 | 0.3671 | 0.0 |
| 73 | 1.97 | 9.8 | 0.115 | 0.3639 | 0.0 |
| 74 | 1.99 | 9.8 | 0.110 | 0.3577 | 0.0 |
| 75 | 2.02 | 9.8 | 0.121 | 0.3482 | 0.0 |
| 76 | 2.04 | 9.8 | 0.112 | 0.3462 | 0.0 |
| 77 | 2.07 | 9.8 | 0.110 | 0.3566 | 0.0 |
| 78 | 2.09 | 9.8 | 0.118 | 0.3462 | 0.0 |
| 79 | 2.13 | 9.8 | 0.128 | 0.2836 | 0.0 |
| 80 | 2.15 | 9.8 | 0.115 | 0.3002 | 0.0 |
| 81 | 2.19 | 9.8 | 0.121 | 0.3023 | 0.0 |
| 82 | 2.24 | 9.8 | 0.091 | 0.3203 | 0.0 |
| 83 | 2.30 | 9.8 | 0.127 | 0.3338 | 0.0 |
| 84 | 2.34 | 9.8 | 0.080 | 0.3181 | 0.0 |
| 85 | 2.36 | 9.8 | 0.102 | 0.3377 | 0.0 |
| 86 | 2.40 | 9.8 | 0.131 | 0.3465 | 0.0 |
| 87 | 2.43 | 9.8 | 0.114 | 0.3587 | 0.0 |
| 88 | 2.45 | 9.8 | 0.086 | 0.3592 | 0.0 |
| 89 | 2.49 | 9.8 | 0.143 | 0.3587 | 0.0 |
| 90 | 3.45 | 9.7 | 0.107 | 0.0958 | 0.1 |
| 91 | 3.49 | 9.7 | 0.075 | 0.0967 | 0.0 |
| 92 | 3.51 | 9.7 | 0.065 | 0.0711 | 0.0 |
| 93 | 3.56 | 9.7 | 0.053 | 0.0869 | 0.0 |
| 94 | 3.61 | 9.6 | 0.086 | 0.1026 | 0.0 |
| 95 | 4.58 | 9.5 | 0.105 | 0.0981 | 0.1 |
| 96 | 6.06 | 9.2 | 0.028 | 0.1138 | 0.0 |
| 97 | 7.36 | 8.8 | 0.176 | 0.7616 | 0.0 |
| 98 | 7.39 | 8.8 | 0.126 | 0.9147 | 0.0 |
| 99 | 7.53 | 8.8 | 0.106 | 0.9986 | 0.0 |
| 100 | 7.58 | 8.8 | 0.233 | 0.5255 | 0.1 |
| 101 | 7.66 | 8.8 | 0.143 | 0.5647 | 0.0 |
| 102 | 7.71 | 8.8 | 0.082 | the rule fails | 0.0 |
| 103 | 7.76 | 8.7 | 0.188 | 0.4921 | 0.1 |
| 104 | 7.82 | 8.7 | 0.125 | 0.7128 | 0.0 |
| 105 | 8.25 | 8.6 | 0.153 | 0.8244 | 0.0 |
| 106 | 8.32 | 8.6 | 0.134 | the rule fails | 0.0 |
| 107 | 8.53 | 8.5 | 0.285 | 0.7854 | 0.1 |
| 108 | 8.65 | 8.5 | 0.588 | 0.7012 | 0.4 |

The heat capacity comes to 1.05 MJ/(m³ K), and the last column to 0.0187 W/(m K). The mean mode moves at 0.15 km/s and has a width of 0.33 THz, against a mean spacing between branches of 8.91/108 = 0.083 THz. Weighted by the particle conductivity, the median speed is 0.91 km/s, the median lifetime 2.7 ps and the median mean free path 2.8 nm.

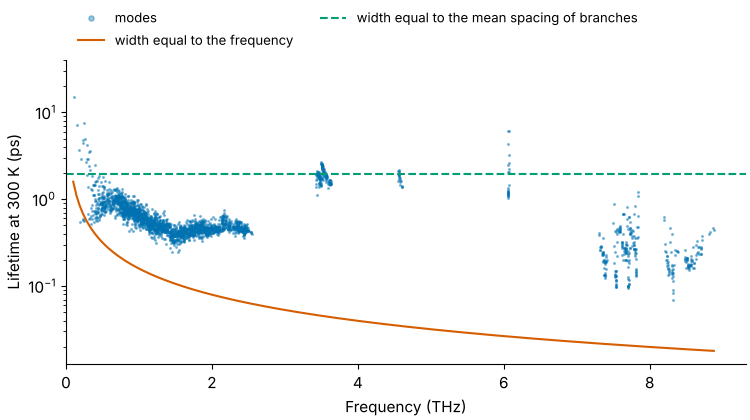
The lifetimes at 300 K of 2,500 modes of S253, picked at random from the mesh's distinct wave vectors. Modes below the dashed line overlap their neighbours, as do some above it where branches crowd. Below the solid line a mode would hardly oscillate, and 4 of those drawn lie there. The short lifetimes in flat branches from 7.7 THz up are probably artefacts of the rule for isotopes, which fails there.

#### The conductivity

Conductivities are in W/(m K). x, y and z are the Cartesian axes in which the conventional cell's unit vectors are a = (−1.000, 0.000, 0.002), b = (0.000, 1.000, 0.000), c = (0.231, 0.000, −0.973).

| T (K) | xx | yy | zz | yz | xz | xy | Mean as particles | Mean between branches | Mean in total | Width ÷ frequency, capped at 100%, mean by heat capacity |
| --- | --- | --- | --- | --- | --- | --- | --- | --- | --- | --- |
| 50 | 0.211 | 0.182 | 0.202 | 0.000 | 0.001 | 0.000 | 0.111 | 0.088 | 0.199 | 3.9% |
| 100 | 0.166 | 0.155 | 0.162 | 0.000 | 0.002 | 0.000 | 0.055 | 0.106 | 0.161 | 7.3% |
| 150 | 0.151 | 0.145 | 0.148 | 0.000 | 0.002 | 0.000 | 0.037 | 0.111 | 0.148 | 10.6% |
| 200 | 0.143 | 0.139 | 0.141 | 0.000 | 0.002 | 0.000 | 0.028 | 0.113 | 0.141 | 13.9% |
| 300 | 0.134 | 0.132 | 0.132 | 0.000 | 0.001 | 0.000 | 0.019 | 0.114 | 0.133 | 20.5% |
| 400 | 0.128 | 0.127 | 0.127 | 0.000 | 0.001 | 0.000 | 0.014 | 0.113 | 0.127 | 27.1% |
| 500 | 0.123 | 0.124 | 0.123 | 0.000 | 0.000 | 0.000 | 0.011 | 0.112 | 0.123 | 33.6% |
| 600 | 0.120 | 0.122 | 0.119 | 0.000 | 0.000 | 0.000 | 0.009 | 0.111 | 0.120 | 40.1% |
| 750 | 0.116 | 0.119 | 0.115 | 0.000 | 0.000 | 0.000 | 0.008 | 0.109 | 0.117 | 49.6% |
| 900 | 0.112 | 0.116 | 0.112 | 0.000 | −0.001 | 0.000 | 0.006 | 0.107 | 0.114 | 58.6% |

At 300 K the principal values are 0.132, 0.132 and 0.135, and the terms between branches give 86% of the mean. From 300 to 600 K the mean goes as T to the power −0.14, where particles with a classical heat capacity would give −1. The value at 50 K hangs on few modes, and is the least sure.

With the heat capacity C, the mean conductivity gives the diffusivity κ/C, which sets how fast a change of temperature spreads, and the effusivity √(κC), which sets how much heat a surface takes up.

| T (K) | κ (W/(m K)) | C (MJ/(m³ K)) | Diffusivity (mm²/s) | Effusivity (W √s/(m² K)) |
| --- | --- | --- | --- | --- |
| 100 | 0.161 | 0.939 | 0.171 | 390 |
| 300 | 0.133 | 1.05 | 0.126 | 370 |
| 600 | 0.120 | 1.07 | 0.113 | 360 |

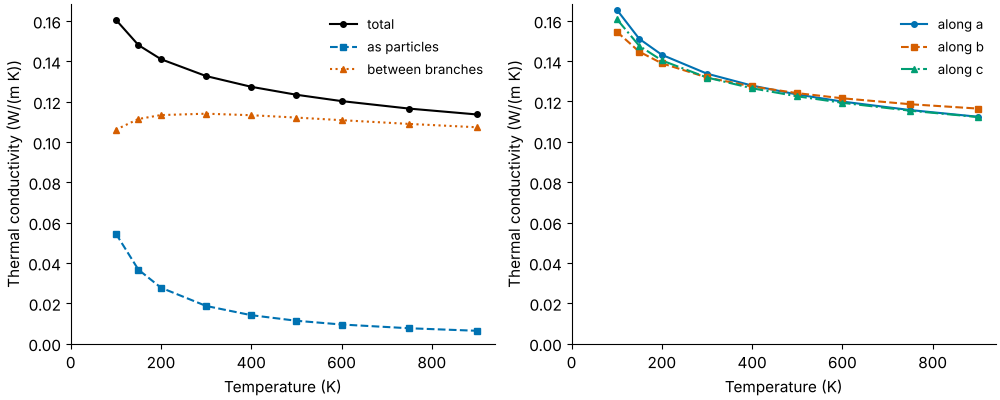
The lattice's thermal conductivity of S253, from the first run (on a mesh, with Lorentzian lines), as the mean over directions with its two parts (left), and in total along the conventional cell's axes (right).

#### Which phonons carry it

| Frequency (THz) | Particle conductivity at 300 K (mW/(m K)) |
| --- | --- |
| 0.00 to 0.45 | 13.0 |
| 0.45 to 0.89 | 2.5 |
| 0.89 to 1.34 | 0.9 |
| 1.34 to 1.79 | 0.6 |
| 1.79 to 2.23 | 0.4 |
| 2.23 to 2.68 | 0.2 |
| 2.68 to 3.13 | 0.0 |
| 3.13 to 3.58 | 0.2 |
| 3.58 to 4.02 | 0.0 |
| 4.02 to 4.47 | 0.0 |
| 4.47 to 4.92 | 0.1 |
| 4.92 to 5.36 | 0.0 |
| 5.36 to 5.81 | 0.0 |
| 5.81 to 6.26 | 0.0 |
| 6.26 to 6.70 | 0.0 |
| 6.70 to 7.15 | 0.0 |
| 7.15 to 7.60 | 0.1 |
| 7.60 to 8.04 | 0.1 |
| 8.04 to 8.49 | 0.0 |
| 8.49 to 8.94 | 0.4 |

| Mean free path up to (nm) | Share of the particle conductivity |
| --- | --- |
| 0.030 | 0.3% |
| 0.060 | 2.7% |
| 0.12 | 11.1% |
| 0.24 | 20.1% |
| 0.48 | 29.1% |
| 0.96 | 35.9% |
| 1.9 | 41.2% |
| 3.9 | 55.2% |
| 7.7 | 80.5% |

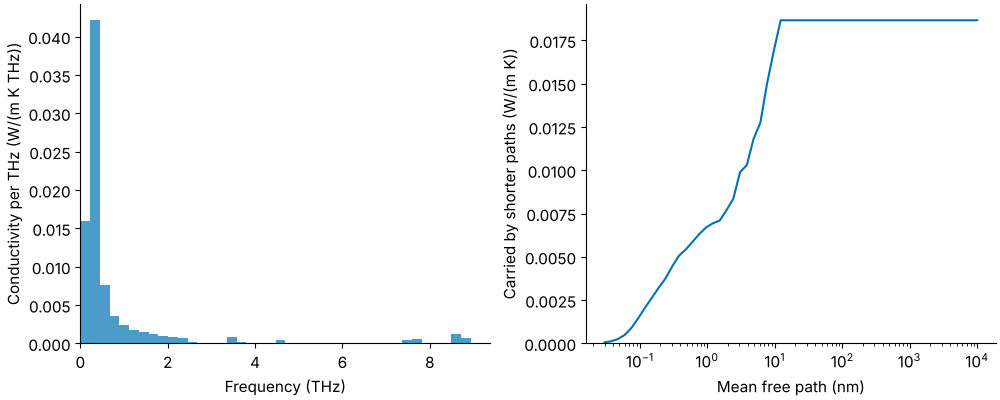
Which phonons of S253 carry the particle part of the conductivity at 300 K, by frequency (left) and accumulated over mean free path (right). Half of it comes from under 0.3 THz, and half from paths shorter than 2.8 nm.

Walls a distance L apart add a rate of about v/L to each mode. This is the mean conductivity with them, taking the terms between branches as unchanged, beside that of an isotopically pure crystal.

| T (K) | Large crystal | L = 10 nm | L = 30 nm | L = 100 nm | L = 1,000 nm | No isotopes |
| --- | --- | --- | --- | --- | --- | --- |
| 100 | 0.161 | 0.137 | 0.147 | 0.155 | 0.160 | 0.162 |
| 300 | 0.133 | 0.128 | 0.131 | 0.132 | 0.133 | 0.133 |
| 600 | 0.120 | 0.119 | 0.120 | 0.120 | 0.120 | 0.120 |

#### Convergence

At 300 K, as means over directions in W/(m K):

| Run | Wave vectors | Range of the constants (Å) | As particles | Between branches | Total |
| --- | --- | --- | --- | --- | --- |
| Main | 144 | 6.60 | 0.019 | 0.114 | 0.133 |
| Coarser mesh | 48 | 6.60 | 0.015 | 0.114 | 0.129 |
| Coarser mesh and shorter range | 48 | 5.41 | 0.016 | 0.114 | 0.130 |

The bar below also uses the test against r²SCAN+rVV10 that was made for the thermal expansion, in which the potential's harmonic forces were 0.97 times DFT's, and its anharmonic ones 0.98 times.

The runs' differences give an error bar on the mean at 300 K. Where the finer mesh gives more, what a mesh misses is taken to go as its spacing. The particle part goes as the harmonic constants to the power 3.5, over the square of the cubic ones, and the coherence roughly as the root of the harmonic ones. Scaling each set to match DFT's forces gives the last two rows.

| Source | Arithmetic | Change (W/(m K)) |
| --- | --- | --- |
| Mesh, carried on to an endless one | (0.133 − 0.129)/(∛(144/48) − 1) | 0.009 |
| Range of the constants | 0.130 − 0.129 | 0.001 |
| The potential against DFT, in the particle part | 0.019 × (0.98²/0.97^3.5 − 1) | 0.001 |
| The potential against DFT, in the coherence | 0.114 × (1/√0.97 − 1) | 0.002 |

The root of the sum of their squares is 0.009 W/(m K).

A finite mesh misses the longest sound waves, and relaxation times treat collisions that keep the crystal momentum as if they resisted the flow. Both tend to make the value too low, and leaving out four-phonon scattering and defects makes it too high.

### The polymorph's values

At 300 K the mean is 0.133 ± 0.009 W/(m K). That bar is the mean's alone, and covers the mesh and the range of the third-order constants, and the potential's difference from DFT. It doesn't cover the harmonic supercell's size, four-phonon scattering, the shift of frequencies with temperature or defects, which may matter more.

At 300 K S253 conducts 0.134, 0.132 and 0.132 W/(m K) along its conventional axes a, b and c. Half of its particle part comes from mean free paths under 2.8 nm, and grains of 30 nm would bring the mean down to 0.131 W/(m K).

The formula for the coherence counts beating within one layer, chain or molecular unit as flow, even where no force joins that unit to the next. So it can overstate the conductivity across weak bonds, and with it the mean, which the bar doesn't cover. In S253 the modes' widths at 300 K average 21% of their frequencies, counting none as over 100%, and modes wider than their frequency hold 0.1% of the heat capacity. The theory takes the widths to be small, so the value is far rougher than its bar. With the force constants interpolated between the supercell's own wave vectors, S253 has imaginary modes down to 0.05i THz, which are left out of any sum that meets them. They may be artefacts of that interpolation. In S253 51% of the rms force at 300 K isn't harmonic, so its values at that temperature and above are rough. For Hg in S253 44% of the rms force isn't harmonic at 100 K, so that element's motion is rough from there. No separate long-range electric term is added to the phonons, so the splitting of longitudinal from transverse optical modes is missing at Γ and rough near it. The values are for a perfect crystal, and assume that the phase survives at each temperature.

The terms between branches here have Lorentzian lines, which overstate the pairs of modes that lie far apart in frequency. A rough test took the modes as damped oscillators instead, with 16 wave vectors, a small supercell and the widths found before. At 300 K it lowers the mean conductivity of S253 by 10%, or 10% in the worst direction. So the values with Lorentzians are probably too high by about that much, which their bars don't cover.

Further known sources of error: the Lorentzian lines, which overstate the terms between branches.

## Inelastic neutron scattering of polymorph S253

The phonons here are calculated in the learned interatomic potential that was used for the structure search.

A neutron that creates a phonon loses that phonon's energy, so the scattering at each momentum transfer Q maps the spectrum. For one mode of angular frequency ω and eigenvector e, the strength is |Σ b·exp(−Q·U·Q/2)·(Q·e)/√m|²·(n + 1)·ħ/(2ω). Σ runs over the primitive cell's N atoms, b is the natural element's coherent scattering length in pymatgen's table, U the atom's mean square displacement, m its mass and n the mode's occupation. The dynamical matrix is taken at Q with the atoms' positions in its phases, so e already holds the phase factor through which the atoms interfere. S(Q, E) is the sum of the strengths in an energy bin, averaged over the directions of Q, and divided by N and by the bin's width. Modes under 0.1 THz are left out.

### Polymorph S253

The phonons are the learned potential's, from a supercell of 144 atoms. In each of 40 shells of Q, 0.25 1/Å thick, 100 vectors were drawn at random. The table gives S(Q, E) in thousandths of fm² per meV and atom, averaged over ranges of Q in 1/Å. Empty rows are skipped. Below the optical modes the scattering comes from few of the vectors, and is the least sure. Warming fills the low modes, but its thermal factor also weakens every one-phonon line, so the warm spectrum can lie under the cold one at high energies.

| Energy (meV) | 20 K, Q 0 to 2 | 20 K, Q 2 to 4 | 20 K, Q 4 to 6 | 20 K, Q 6 to 8 | 20 K, Q 8 to 10 | 300 K, Q 2 to 10 |
| --- | --- | --- | --- | --- | --- | --- |
| 0.0 to 1.0 | 12.2 | 71.5 | 108.6 | 256.8 | 332.3 | 384.9 |
| 1.0 to 1.9 | 31.1 | 260.6 | 631.3 | 1104.5 | 1636.4 | 1249.2 |
| 1.9 to 2.9 | 33.0 | 275.7 | 682.4 | 1173.5 | 1678.1 | 1141.6 |
| 2.9 to 3.8 | 44.4 | 327.2 | 839.4 | 1435.5 | 2007.7 | 1214.8 |
| 3.8 to 4.8 | 30.0 | 211.9 | 532.1 | 937.9 | 1303.3 | 711.3 |
| 4.8 to 5.8 | 17.3 | 129.2 | 321.3 | 566.5 | 795.5 | 387.7 |
| 5.8 to 6.7 | 12.7 | 94.7 | 239.0 | 410.3 | 604.8 | 271.6 |
| 6.7 to 7.7 | 10.8 | 79.1 | 203.0 | 350.6 | 502.7 | 221.7 |
| 7.7 to 8.6 | 8.0 | 62.4 | 157.1 | 279.9 | 406.0 | 166.9 |
| 8.6 to 9.6 | 4.0 | 30.7 | 79.7 | 142.6 | 194.5 | 80.8 |
| 9.6 to 10.5 | 4.4 | 28.0 | 74.1 | 127.4 | 185.5 | 69.4 |
| 13.4 to 14.4 | 0.6 | 4.2 | 10.4 | 18.9 | 27.6 | 7.2 |
| 14.4 to 15.3 | 1.6 | 11.9 | 29.1 | 53.5 | 78.1 | 21.5 |
| 18.2 to 19.2 | 0.7 | 3.7 | 9.8 | 16.8 | 26.4 | 5.6 |
| 24.9 to 25.9 | 1.4 | 4.6 | 12.5 | 24.4 | 34.3 | 6.6 |
| 29.7 to 30.7 | 2.1 | 12.4 | 31.1 | 50.0 | 77.2 | 14.9 |
| 30.7 to 31.6 | 2.4 | 14.6 | 35.7 | 59.7 | 91.7 | 19.1 |
| 31.6 to 32.6 | 4.0 | 21.3 | 54.5 | 97.3 | 132.3 | 28.4 |
| 33.5 to 34.5 | 1.7 | 10.1 | 26.3 | 49.0 | 60.6 | 15.8 |
| 34.5 to 35.5 | 1.3 | 6.9 | 17.5 | 30.6 | 41.9 | 10.5 |
| 35.5 to 36.4 | 0.8 | 4.8 | 9.9 | 18.4 | 28.3 | 6.5 |
| 36.4 to 37.4 | 0.1 | 0.4 | 1.8 | 1.0 | 2.6 | 0.6 |

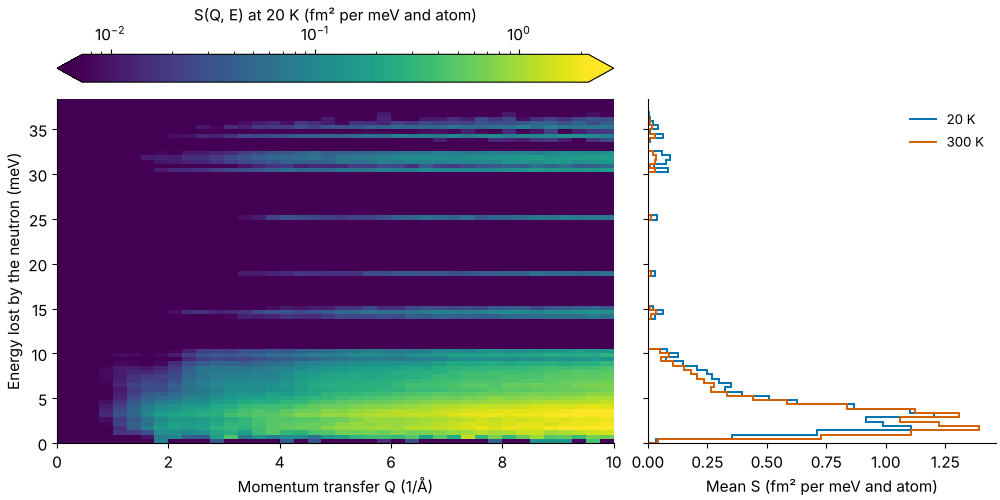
The coherent one-phonon scattering by a powder of S253 at 20 K (left, on a logarithmic scale), and its mean over Q from 2 to 10 1/Å at two temperatures (right). The speckle comes from sampling 100 vectors in each shell of Q.

These are the peaks of the mean spectrum at 20 K. A peak is a bin, 0.48 meV wide, that stands over three combined standard errors above the dip between it and any higher one. The search starts after the first bin that lies wholly above 0.1 THz, and at most the ten highest are listed.

| Energy (meV) | THz | S (fm² per meV and atom) | Standard error of S over ten batches of directions |
| --- | --- | --- | --- |
| 1.7 | 0.41 | 1.1072 | ±0.0256 |
| 3.1 | 0.75 | 1.2012 | ±0.0083 |
| 6.5 | 1.56 | 0.3500 | ±0.0033 |
| 9.8 | 2.38 | 0.1281 | ±0.0014 |
| 14.6 | 3.53 | 0.0647 | ±0.0017 |
| 25.2 | 6.08 | 0.0379 | ±0.0010 |
| 30.4 | 7.36 | 0.0853 | ±0.0009 |
| 31.9 | 7.70 | 0.0919 | ±0.0014 |
| 34.3 | 8.28 | 0.0653 | ±0.0017 |
| 35.2 | 8.52 | 0.0414 | ±0.0013 |

### Limits

As a test, six supercells were drawn from the harmonic phonons' own distribution of displacements, with zero-point motion. This is the rms force that the harmonic constants miss in them, as a share of the whole, at the first of 100, 300 and 600 K where it passes 40%. A large share need not shift an element's mean frequency much.

| T (K) | All atoms of S253 | Mg | Rb | I | Hg | Tl |
| --- | --- | --- | --- | --- | --- | --- |
| 100 | 29% | 20% | 32% | 27% | 44% | 37% |
| 300 | 51% | 33% | 58% | 48% | 68% | 60% |

The bars cover the sampling alone. Incoherent scattering, absorption, scattering by several phonons and the modes' widths are left out, as is which Q and E an instrument can reach. With the force constants interpolated between the supercell's own wave vectors, S253 has imaginary modes down to 0.05i THz, which are left out of any sum that meets them. They may be artefacts of that interpolation. In S253 51% of the rms force at 300 K isn't harmonic, so its values at that temperature and above are rough. For Hg in S253 44% of the rms force isn't harmonic at 100 K, so that element's motion is rough from there. No separate long-range electric term is added to the phonons, so the splitting of longitudinal from transverse optical modes is missing at Γ and rough near it. Neutrons are strongly absorbed by natural Hg, and that absorption is left out.

## Powder patterns and thermal motion of polymorph S253

DFT here is VASP in r²SCAN+rVV10.

The phonons here are calculated in the learned interatomic potential that was used for the structure search.

A powder pattern is how a laboratory would recognise the phase. The lines' places follow from the cell by Bragg's law, λ = 2d sin θ, and their strengths from the structure factor F = Σ f·exp(−2π² g·U·g)·exp(2πi g·r), summed over the atoms. Here g is the reciprocal vector of length 1/d, r an atom's place, U its tensor of mean square displacements, and f its scattering strength. For X-rays f starts at the atomic number and falls with sin θ/λ, and for neutrons it's a fixed length, which doesn't grow with the atomic number. Both come from standard tables for neutral, natural atoms. The wavelength is set to λ = 1.5406 Å (copper Kα₁) throughout.

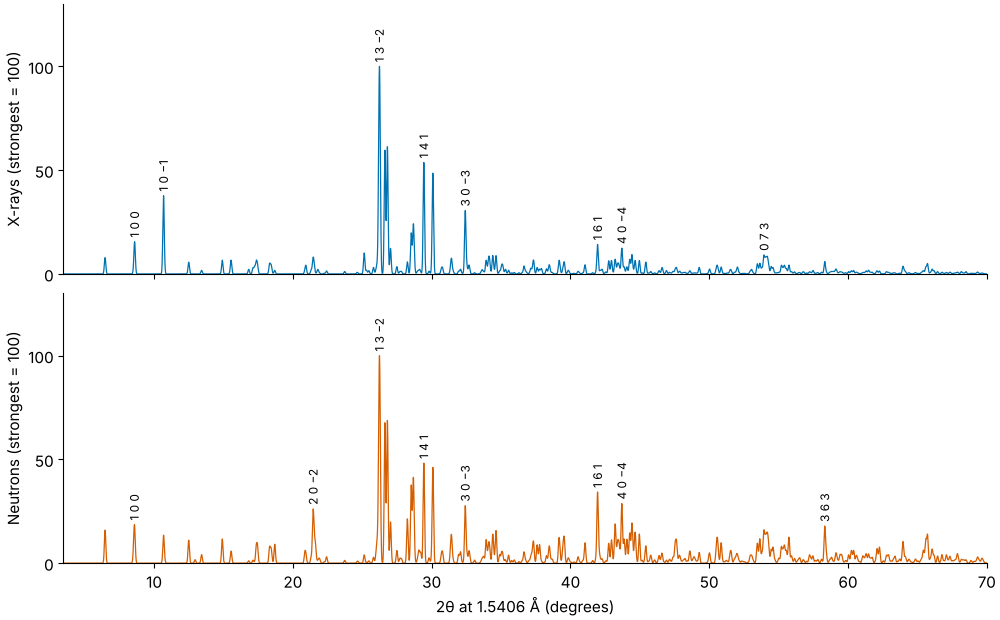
The calculated powder pattern of S253, for X-rays (top) and neutrons (bottom). Lines are given a full width of 0.12°, and some strong peaks are labelled, in the conventional cell of S253, by the reflection that adds the most at their top.

### Polymorph S253

DFT's static cell, in Pm, has a = 10.418, b = 13.493 and c = 10.432 Å, with α = 90.0°, β = 103.5° and γ = 90.0°. The thermal strain comes from the learned potential's phonons in twelve strained cells. To first order it is the elastic compliance times Σ E·γ/V, where E is a mode's energy with its zero-point part, γ its Grüneisen tensor and V the volume. At 300 K that gives 1.22%, 1.23% and 1.79% along a, b and c. The cell then has a = 10.545, b = 13.659 and c = 10.619 Å, with α = 90.0°, β = 102.9° and γ = 90.0°, which is 4.5% larger in volume. The fractional coordinates are left as DFT's.

#### Thermal motion

An atom of mass m has U = Σ E·e·e*/(m·ω²), averaged over the mesh's wave vectors and summed over the branches, where E is a mode's energy with its zero-point part and e the atom's part of its eigenvector. These come from the learned potential's harmonic phonons, on a mesh of 8×8×6. A finite mesh misses a little of the longest waves' motion. At 300 K the distinct sites have the following, in Å², with B = 8π²U for the mean.

| Element and Wyckoff letter | x | y | z | Least U | Middle | Greatest | Mean U | B |
| --- | --- | --- | --- | --- | --- | --- | --- | --- |
| Mg a | 0.8803 | 0.0000 | 0.5625 | 0.0208 | 0.0322 | 0.0374 | 0.0301 | 2.38 |
| Mg a | 0.3923 | 0.0000 | 0.0771 | 0.0209 | 0.0339 | 0.0369 | 0.0306 | 2.42 |
| Mg b | 0.8690 | 0.5000 | 0.5554 | 0.0246 | 0.0340 | 0.0463 | 0.0350 | 2.76 |
| Mg b | 0.3870 | 0.5000 | 0.0684 | 0.0219 | 0.0355 | 0.0400 | 0.0325 | 2.57 |
| Rb c | 0.1355 | 0.7441 | 0.8086 | 0.0386 | 0.0473 | 0.0640 | 0.0500 | 3.95 |
| I a | 0.1490 | 0.0000 | 0.6276 | 0.0245 | 0.0417 | 0.0545 | 0.0402 | 3.18 |
| I b | 0.6533 | 0.5000 | 0.1253 | 0.0243 | 0.0473 | 0.1568 | 0.0761 | 6.01 |
| I c | 0.9687 | 0.3399 | 0.4528 | 0.0280 | 0.0333 | 0.0835 | 0.0483 | 3.81 |
| I c | 0.4864 | 0.1646 | 0.9771 | 0.0272 | 0.0297 | 0.0633 | 0.0401 | 3.16 |
| I a | 0.1253 | 0.0000 | 0.0179 | 0.0247 | 0.0438 | 0.0938 | 0.0541 | 4.27 |
| I b | 0.5983 | 0.5000 | 0.5053 | 0.0320 | 0.0374 | 0.0382 | 0.0359 | 2.83 |
| I c | 0.7794 | 0.8385 | 0.6627 | 0.0274 | 0.0291 | 0.0423 | 0.0329 | 2.60 |
| I c | 0.2794 | 0.6568 | 0.1720 | 0.0283 | 0.0313 | 0.0553 | 0.0383 | 3.03 |
| I b | 0.9333 | 0.5000 | 0.8231 | 0.0304 | 0.0407 | 0.0535 | 0.0415 | 3.28 |
| I a | 0.4479 | 0.0000 | 0.3447 | 0.0248 | 0.0459 | 0.0531 | 0.0412 | 3.26 |
| I b | 0.3252 | 0.5000 | 0.7988 | 0.0298 | 0.0352 | 0.0421 | 0.0357 | 2.82 |
| I a | 0.8302 | 0.0000 | 0.2982 | 0.0235 | 0.0451 | 0.1108 | 0.0598 | 4.72 |
| I c | 0.3852 | 0.2406 | 0.5716 | 0.0307 | 0.0368 | 0.0377 | 0.0351 | 2.77 |
| I c | 0.8949 | 0.7305 | 0.0583 | 0.0221 | 0.0403 | 0.1061 | 0.0562 | 4.43 |
| Hg c | 0.7788 | 0.0956 | 0.9644 | 0.0230 | 0.0574 | 0.0644 | 0.0482 | 3.81 |
| Tl c | 0.5871 | 0.7414 | 0.3543 | 0.0451 | 0.0615 | 0.0784 | 0.0617 | 4.87 |
| Tl b | 0.0119 | 0.5000 | 0.2038 | 0.0343 | 0.0385 | 0.0492 | 0.0407 | 3.21 |
| Tl a | 0.4942 | 0.0000 | 0.6876 | 0.0350 | 0.0353 | 0.1022 | 0.0575 | 4.54 |
| Tl c | 0.6142 | 0.6384 | 0.8029 | 0.0352 | 0.0428 | 0.0919 | 0.0566 | 4.47 |
| Tl c | 0.1369 | 0.1477 | 0.3261 | 0.0426 | 0.0454 | 0.0828 | 0.0569 | 4.49 |

| T (K) | Mean U of Mg | Mean U of Rb | Mean U of I | Mean U of Hg | Mean U of Tl |
| --- | --- | --- | --- | --- | --- |
| 0 | 0.0042 | 0.0043 | 0.0030 | 0.0026 | 0.0029 |
| 100 | 0.0119 | 0.0171 | 0.0150 | 0.0163 | 0.0189 |
| 200 | 0.0218 | 0.0335 | 0.0296 | 0.0322 | 0.0374 |
| 300 | 0.0320 | 0.0500 | 0.0443 | 0.0482 | 0.0561 |
| 400 | 0.0424 | 0.0666 | 0.0590 | 0.0643 | 0.0747 |
| 600 | 0.0633 | 0.0997 | 0.0885 | 0.0964 | 0.1121 |
| 900 | 0.0947 | 0.1495 | 0.1326 | 0.1445 | 0.1681 |

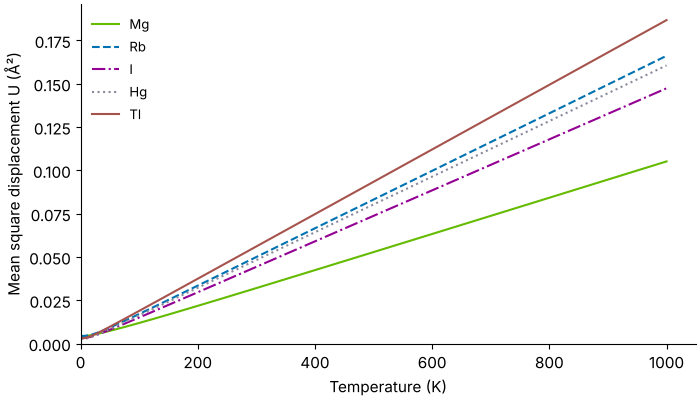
The harmonic mean square displacement along one direction in S253, averaged over directions and over each element's atoms. What remains at 0 K is zero-point motion.

#### The strongest X-ray line, worked through

For 1 3 −2, d = 3.3976 Å, so 2θ = 26.21° and sin θ/λ = 0.1472 per Å. Each element's sum is over its atoms in the calculated cell of 36, and holds their phases and thermal factors.

| Element | f (electrons) | Sum, real part | Imaginary part |
| --- | --- | --- | --- |
| Mg | 9.54 | 0.054 | 0.001 |
| Rb | 31.79 | −0.199 | −0.041 |
| I | 45.90 | 10.599 | −1.247 |
| Hg | 72.44 | −0.252 | 0.347 |
| Tl | 73.14 | 4.928 | 0.912 |

Adding f times each sum gives |F| = 823.5 electrons. The line's strength is |F|² times the number of equivalent reflections, 4, times the Lorentz and polarisation factor (1 + cos²2θ)/(sin²θ·cos θ) = 36.1. Neutrons have the same form without the factor 1 + cos²2θ.

#### Lines

From 2θ = 3.1° to 70°, 383 distinct reflections reach 1% of the strongest for X-rays or for neutrons. These are the 150 strongest. Reflections that overlap are listed apart.

| h k l | d (Å) | 2θ (°) | Equivalents | X-ray F (electrons) | X-ray strength (strongest = 100) | Neutron F (fm) | Neutron strength (strongest = 100) |
| --- | --- | --- | --- | --- | --- | --- | --- |
| 0 1 0 | 13.6589 | 6.47 | 2 | 99.5 | 12.7 | 17.4 | 23.2 |
| 0 0 1 | 10.3492 | 8.54 | 2 | 55.9 | 2.3 | 15.4 | 10.4 |
| 1 0 0 | 10.2770 | 8.60 | 2 | 181.6 | 23.8 | 21.9 | 20.9 |
| 1 0 −1 | 8.2783 | 10.68 | 2 | 359.5 | 60.3 | 25.5 | 18.4 |
| 1 1 −1 | 7.0795 | 12.49 | 4 | 115.9 | 9.1 | 19.7 | 16.1 |
| 1 0 1 | 6.5913 | 13.42 | 2 | 96.6 | 2.7 | 18.2 | 6.0 |
| 1 1 1 | 5.9363 | 14.91 | 4 | 150.3 | 10.7 | 24.1 | 17.0 |
| 0 2 1 | 5.7002 | 15.53 | 4 | 134.2 | 7.9 | 13.3 | 4.8 |
| 1 2 0 | 5.6880 | 15.57 | 4 | 87.8 | 3.3 | 12.4 | 4.1 |
| 0 0 2 | 5.1746 | 17.12 | 2 | 159.7 | 4.6 | 13.7 | 2.1 |
| 2 0 0 | 5.1385 | 17.24 | 2 | 173.5 | 5.3 | 7.3 | 0.6 |
| 1 0 −2 | 5.1038 | 17.36 | 2 | 226.6 | 8.9 | 31.5 | 10.8 |
| 2 0 −1 | 5.0778 | 17.45 | 2 | 190.4 | 6.2 | 31.5 | 10.6 |
| 0 1 2 | 4.8390 | 18.32 | 4 | 158.2 | 7.8 | 23.7 | 11.0 |
| 2 1 0 | 4.8094 | 18.43 | 4 | 147.5 | 6.7 | 22.5 | 9.8 |
| 1 2 1 | 4.7427 | 18.69 | 4 | 94.1 | 2.6 | 26.4 | 13.1 |
| 1 0 2 | 4.2548 | 20.86 | 2 | 126.3 | 1.9 | 29.4 | 6.6 |
| 2 0 1 | 4.2396 | 20.94 | 2 | 227.0 | 6.1 | 26.2 | 5.2 |
| 2 0 −2 | 4.1392 | 21.45 | 2 | 309.7 | 10.8 | 67.4 | 32.6 |
| 0 2 2 | 4.1244 | 21.53 | 4 | 162.3 | 5.9 | 31.4 | 14.1 |
| 2 2 0 | 4.1061 | 21.63 | 4 | 37.3 | 0.3 | 29.0 | 11.9 |
| 2 1 −2 | 3.9613 | 22.43 | 4 | 106.4 | 2.3 | 18.4 | 4.5 |
| 2 2 −2 | 3.5398 | 25.14 | 4 | 317.3 | 16.2 | 23.4 | 5.8 |
| 0 0 3 | 3.4497 | 25.80 | 2 | 257.0 | 5.0 | 28.6 | 4.1 |
| 3 0 0 | 3.4257 | 25.99 | 2 | 185.1 | 2.6 | 32.3 | 5.2 |
| 0 4 0 | 3.4147 | 26.07 | 2 | 274.1 | 5.6 | 47.7 | 11.2 |
| 1 1 −3 | 3.4056 | 26.14 | 4 | 129.8 | 2.5 | 22.2 | 4.8 |
| 1 3 −2 | 3.3976 | 26.21 | 4 | 823.5 | 100.0 | 95.0 | 88.2 |
| 2 3 −1 | 3.3898 | 26.27 | 4 | 783.9 | 90.2 | 91.8 | 82.0 |
| 3 1 −1 | 3.3850 | 26.31 | 4 | 143.8 | 3.0 | 23.8 | 5.5 |
| 0 1 3 | 3.3447 | 26.63 | 4 | 819.7 | 95.8 | 101.9 | 98.4 |
| 3 1 0 | 3.3228 | 26.81 | 4 | 837.1 | 98.5 | 103.4 | 100.0 |
| 2 0 2 | 3.2957 | 27.03 | 2 | 536.1 | 19.8 | 79.3 | 28.9 |
| 0 4 1 | 3.2428 | 27.48 | 4 | 170.0 | 3.9 | 23.0 | 4.7 |
| 1 4 0 | 3.2405 | 27.50 | 4 | 120.3 | 1.9 | 22.0 | 4.3 |
| 1 4 −1 | 3.1567 | 28.25 | 4 | 272.7 | 9.4 | 60.6 | 31.1 |
| 1 2 −3 | 3.1265 | 28.53 | 4 | 503.4 | 31.2 | 80.4 | 53.8 |
| 3 2 −1 | 3.1106 | 28.68 | 4 | 498.3 | 30.3 | 78.4 | 50.5 |
| 1 3 2 | 3.1087 | 28.69 | 4 | 228.4 | 6.3 | 29.0 | 6.9 |
| 2 3 1 | 3.1027 | 28.75 | 4 | 221.4 | 5.9 | 28.6 | 6.7 |
| 1 0 3 | 3.0695 | 29.07 | 2 | 165.3 | 1.6 | 43.4 | 7.6 |
| 3 0 1 | 3.0544 | 29.21 | 2 | 106.1 | 0.7 | 40.2 | 6.4 |
| 1 4 1 | 3.0320 | 29.44 | 4 | 866.2 | 86.5 | 94.7 | 70.3 |
| 2 2 2 | 2.9681 | 30.08 | 4 | 843.5 | 78.2 | 94.6 | 67.2 |
| 2 2 −3 | 2.9103 | 30.70 | 4 | 186.4 | 3.7 | 26.9 | 5.3 |
| 3 2 −2 | 2.9022 | 30.78 | 4 | 199.6 | 4.2 | 31.1 | 7.0 |
| 0 4 2 | 2.8501 | 31.36 | 4 | 187.2 | 3.5 | 32.8 | 7.5 |
| 2 4 0 | 2.8440 | 31.43 | 4 | 323.5 | 10.5 | 48.3 | 16.2 |
| 1 2 3 | 2.7997 | 31.94 | 4 | 149.5 | 2.2 | 29.7 | 5.9 |
| 3 2 1 | 2.7883 | 32.07 | 4 | 186.6 | 3.3 | 33.6 | 7.5 |
| 3 0 −3 | 2.7594 | 32.42 | 2 | 1021.5 | 48.8 | 110.5 | 39.9 |
| 0 3 3 | 2.7496 | 32.54 | 4 | 233.9 | 5.1 | 31.1 | 6.3 |
| 3 3 0 | 2.7374 | 32.69 | 4 | 265.3 | 6.5 | 34.5 | 7.7 |
| 1 0 −4 | 2.6537 | 33.75 | 2 | 190.2 | 1.6 | 37.1 | 4.2 |
| 0 5 1 | 2.6413 | 33.91 | 4 | 227.9 | 4.4 | 33.8 | 6.9 |
| 1 5 0 | 2.6401 | 33.93 | 4 | 260.0 | 5.7 | 38.3 | 8.8 |
| 2 3 −3 | 2.6273 | 34.10 | 4 | 347.0 | 10.1 | 43.3 | 11.2 |
| 3 3 −2 | 2.6214 | 34.18 | 4 | 320.5 | 8.6 | 39.0 | 9.0 |
| 1 1 −4 | 2.6050 | 34.40 | 4 | 368.9 | 11.2 | 51.6 | 15.6 |
| 4 1 −1 | 2.5877 | 34.64 | 4 | 388.5 | 12.2 | 54.9 | 17.4 |
| 0 0 4 | 2.5873 | 34.64 | 2 | 213.4 | 1.8 | 42.1 | 5.1 |
| 4 0 0 | 2.5693 | 34.89 | 2 | 241.8 | 2.3 | 45.1 | 5.8 |
| 2 1 3 | 2.5604 | 35.02 | 4 | 190.3 | 2.9 | 26.3 | 3.9 |
| 3 1 2 | 2.5549 | 35.09 | 4 | 204.8 | 3.3 | 27.0 | 4.1 |
| 1 5 1 | 2.5236 | 35.54 | 4 | 170.1 | 2.2 | 27.8 | 4.3 |
| 1 4 −3 | 2.4498 | 36.65 | 4 | 290.6 | 6.0 | 38.7 | 7.8 |
| 1 5 −2 | 2.4085 | 37.30 | 4 | 256.5 | 4.5 | 37.9 | 7.3 |
| 2 5 −1 | 2.4057 | 37.35 | 4 | 284.3 | 5.6 | 40.6 | 8.3 |
| 2 2 −4 | 2.3905 | 37.60 | 4 | 268.4 | 4.9 | 50.3 | 12.6 |
| 4 2 −2 | 2.3798 | 37.77 | 4 | 231.6 | 3.6 | 51.0 | 12.8 |
| 1 1 4 | 2.3501 | 38.27 | 4 | 247.2 | 4.0 | 32.8 | 5.2 |
| 4 1 1 | 2.3374 | 38.48 | 4 | 231.5 | 3.4 | 30.4 | 4.4 |
| 3 4 −2 | 2.3373 | 38.48 | 4 | 207.4 | 2.8 | 35.5 | 6.0 |
| 1 5 2 | 2.2988 | 39.16 | 4 | 281.2 | 4.9 | 44.3 | 9.1 |
| 2 5 1 | 2.2964 | 39.20 | 4 | 316.2 | 6.2 | 46.4 | 9.9 |
| 1 4 3 | 2.2828 | 39.44 | 4 | 177.9 | 1.9 | 39.8 | 7.2 |
| 3 4 1 | 2.2766 | 39.55 | 4 | 206.5 | 2.6 | 41.8 | 7.9 |
| 0 6 0 | 2.2765 | 39.56 | 2 | 431.5 | 5.6 | 58.4 | 7.7 |
| 3 0 3 | 2.1971 | 41.05 | 2 | 495.5 | 6.8 | 77.6 | 12.8 |
| 1 6 1 | 2.1518 | 41.95 | 4 | 638.8 | 21.7 | 106.9 | 46.7 |
| 3 4 −3 | 2.1463 | 42.07 | 4 | 146.8 | 1.1 | 40.2 | 6.6 |
| 1 3 4 | 2.1132 | 42.76 | 4 | 446.6 | 10.1 | 59.4 | 13.9 |
| 4 3 1 | 2.1039 | 42.95 | 4 | 429.7 | 9.3 | 58.4 | 13.4 |
| 3 2 3 | 2.0915 | 43.22 | 4 | 465.5 | 10.8 | 82.3 | 26.2 |
| 4 4 −1 | 2.0863 | 43.33 | 4 | 193.2 | 1.8 | 34.5 | 4.6 |
| 0 6 2 | 2.0838 | 43.39 | 4 | 245.2 | 3.0 | 36.8 | 5.2 |
| 2 5 −3 | 2.0823 | 43.42 | 4 | 222.4 | 2.4 | 32.7 | 4.1 |
| 4 0 −4 | 2.0696 | 43.70 | 2 | 800.4 | 15.5 | 132.9 | 33.6 |
| 0 4 4 | 2.0622 | 43.87 | 4 | 321.3 | 5.0 | 65.8 | 16.4 |
| 4 4 0 | 2.0530 | 44.07 | 4 | 283.0 | 3.8 | 61.5 | 14.2 |
| 2 4 −4 | 2.0442 | 44.28 | 4 | 456.8 | 9.8 | 70.5 | 18.5 |
| 4 4 −2 | 2.0374 | 44.43 | 4 | 538.1 | 13.5 | 81.5 | 24.5 |
| 1 2 −5 | 2.0275 | 44.66 | 4 | 460.2 | 9.8 | 72.9 | 19.4 |
| 5 2 −1 | 2.0145 | 44.96 | 4 | 479.1 | 10.4 | 75.2 | 20.4 |
| 2 6 −2 | 1.9947 | 45.43 | 4 | 446.2 | 8.8 | 56.5 | 11.4 |
| 1 4 4 | 1.9557 | 46.39 | 4 | 230.6 | 2.3 | 36.2 | 4.5 |
| 4 4 1 | 1.9483 | 46.58 | 4 | 224.5 | 2.1 | 35.6 | 4.3 |
| 1 6 −3 | 1.9110 | 47.54 | 4 | 284.3 | 3.2 | 61.0 | 12.2 |
| 3 6 −1 | 1.9074 | 47.64 | 4 | 331.8 | 4.4 | 65.3 | 14.0 |
| 1 2 5 | 1.8719 | 48.60 | 4 | 157.8 | 0.9 | 36.6 | 4.2 |
| 3 4 3 | 1.8477 | 49.28 | 4 | 370.2 | 5.1 | 49.2 | 7.5 |
| 2 4 4 | 1.8056 | 50.50 | 4 | 293.8 | 3.0 | 51.6 | 7.9 |
| 1 4 −5 | 1.8031 | 50.58 | 4 | 355.1 | 4.4 | 63.8 | 12.1 |
| 4 4 2 | 1.8010 | 50.64 | 4 | 208.2 | 1.5 | 40.4 | 4.8 |
| 5 4 −1 | 1.7939 | 50.86 | 4 | 390.1 | 5.2 | 68.7 | 13.9 |
| 3 6 −3 | 1.7560 | 52.04 | 4 | 384.7 | 4.8 | 40.0 | 4.5 |
| 0 0 6 | 1.7249 | 53.05 | 2 | 441.0 | 3.0 | 57.2 | 4.5 |
| 6 0 0 | 1.7128 | 53.45 | 2 | 448.4 | 3.1 | 60.9 | 5.0 |
| 3 4 −5 | 1.7120 | 53.48 | 4 | 355.7 | 3.9 | 44.4 | 5.3 |
| 0 8 0 | 1.7074 | 53.64 | 2 | 543.0 | 4.5 | 96.3 | 12.5 |
| 5 4 −3 | 1.7067 | 53.66 | 4 | 343.9 | 3.6 | 41.3 | 4.6 |
| 2 2 −6 | 1.7028 | 53.79 | 4 | 337.4 | 3.4 | 40.5 | 4.4 |
| 2 6 −4 | 1.6988 | 53.93 | 4 | 367.8 | 4.1 | 43.9 | 5.1 |
| 0 7 3 | 1.6984 | 53.94 | 4 | 540.5 | 8.8 | 73.5 | 14.4 |
| 3 7 0 | 1.6955 | 54.04 | 4 | 496.2 | 7.4 | 69.2 | 12.7 |
| 4 3 −5 | 1.6930 | 54.13 | 4 | 410.7 | 5.0 | 57.8 | 8.9 |
| 1 4 5 | 1.6910 | 54.20 | 4 | 421.7 | 5.3 | 56.1 | 8.3 |
| 5 3 −4 | 1.6901 | 54.23 | 4 | 365.8 | 4.0 | 50.6 | 6.8 |
| 3 1 −6 | 1.6882 | 54.29 | 4 | 356.1 | 3.8 | 55.4 | 8.1 |
| 5 4 1 | 1.6834 | 54.46 | 4 | 431.8 | 5.5 | 59.0 | 9.2 |
| 6 1 −3 | 1.6797 | 54.59 | 4 | 385.5 | 4.3 | 60.5 | 9.6 |
| 2 3 5 | 1.6629 | 55.19 | 4 | 439.1 | 5.5 | 62.6 | 10.1 |
| 2 5 −5 | 1.6594 | 55.32 | 4 | 344.3 | 3.4 | 54.9 | 7.7 |
| 5 3 2 | 1.6565 | 55.42 | 4 | 468.1 | 6.2 | 66.2 | 11.2 |
| 5 5 −2 | 1.6531 | 55.55 | 4 | 316.7 | 2.8 | 52.7 | 7.1 |
| 4 0 4 | 1.6478 | 55.74 | 2 | 597.5 | 5.0 | 106.0 | 14.2 |
| 3 6 3 | 1.5809 | 58.32 | 4 | 610.6 | 9.4 | 103.2 | 25.1 |
| 2 8 −2 | 1.5784 | 58.42 | 4 | 237.5 | 1.4 | 52.4 | 6.5 |
| 4 6 2 | 1.5514 | 59.54 | 4 | 210.9 | 1.1 | 46.7 | 5.0 |
| 0 4 6 | 1.5396 | 60.04 | 4 | 274.0 | 1.8 | 50.3 | 5.7 |
| 2 0 6 | 1.5348 | 60.25 | 2 | 354.8 | 1.5 | 70.9 | 5.6 |
| 6 4 0 | 1.5310 | 60.41 | 4 | 212.3 | 1.0 | 42.4 | 4.0 |
| 6 0 2 | 1.5272 | 60.58 | 2 | 296.5 | 1.0 | 62.9 | 4.4 |
| 1 7 4 | 1.5104 | 61.33 | 4 | 294.8 | 2.0 | 47.3 | 4.9 |
| 4 7 1 | 1.5070 | 61.48 | 4 | 340.2 | 2.6 | 51.2 | 5.7 |
| 3 6 −5 | 1.4934 | 62.10 | 4 | 269.4 | 1.6 | 60.2 | 7.8 |
| 5 6 −3 | 1.4899 | 62.27 | 4 | 276.8 | 1.7 | 58.1 | 7.2 |
| 1 2 −7 | 1.4762 | 62.91 | 4 | 201.9 | 0.9 | 45.1 | 4.3 |
| 7 2 −1 | 1.4661 | 63.39 | 4 | 187.6 | 0.7 | 46.6 | 4.5 |
| 1 9 −2 | 1.4547 | 63.95 | 4 | 352.0 | 2.5 | 57.0 | 6.7 |
| 2 9 −1 | 1.4541 | 63.98 | 4 | 394.9 | 3.2 | 60.8 | 7.6 |
| 0 8 4 | 1.4250 | 65.44 | 4 | 266.7 | 1.4 | 56.5 | 6.4 |
| 4 8 0 | 1.4220 | 65.60 | 4 | 251.7 | 1.2 | 54.0 | 5.8 |
| 5 3 −6 | 1.4218 | 65.61 | 4 | 393.1 | 3.0 | 60.4 | 7.2 |
| 6 3 −5 | 1.4197 | 65.72 | 4 | 375.5 | 2.7 | 58.4 | 6.8 |
| 4 1 −7 | 1.4194 | 65.74 | 4 | 406.3 | 3.2 | 65.3 | 8.4 |
| 7 1 −4 | 1.4132 | 66.06 | 4 | 423.1 | 3.4 | 67.6 | 9.0 |
| 2 4 6 | 1.3999 | 66.77 | 4 | 265.2 | 1.3 | 54.7 | 5.8 |
| 6 4 2 | 1.3941 | 67.08 | 4 | 250.1 | 1.2 | 53.1 | 5.4 |
| 6 0 −6 | 1.3797 | 67.88 | 2 | 360.4 | 1.2 | 77.4 | 5.7 |

### Limits

As a test, six supercells were drawn from the harmonic phonons' own distribution of displacements, with zero-point motion. This is the rms force that the harmonic constants miss in them, as a share of the whole, at the first of 100, 300 and 600 K where it passes 40%. A large share need not shift an element's mean frequency much.

| T (K) | All atoms of S253 | Mg | Rb | I | Hg | Tl |
| --- | --- | --- | --- | --- | --- | --- |
| 100 | 29% | 20% | 32% | 27% | 44% | 37% |
| 300 | 51% | 33% | 58% | 48% | 68% | 60% |

Texture, absorption, anomalous scattering and diffuse scattering are left out. Neutrons are strongly absorbed by natural Hg, and that absorption is left out. With the force constants interpolated between the supercell's own wave vectors, S253 has imaginary modes down to 0.05i THz, which are left out of any sum that meets them. They may be artefacts of that interpolation. In S253 51% of the rms force at 300 K isn't harmonic, so its values at that temperature and above are rough. For Hg in S253 44% of the rms force isn't harmonic at 100 K, so that element's motion is rough from there. No separate long-range electric term is added to the phonons, so the splitting of longitudinal from transverse optical modes is missing at Γ and rough near it.

## Local structure and the atoms' vibrations of polymorph S253

The phonons here are calculated in the learned interatomic potential that was used for the structure search.

Total scattering and X-ray absorption fine structure see distances between atoms, blurred by vibration. Neighbours tend to move together, so the blur is less than their separate motions would give. For two atoms joined by the unit vector d, the mean square relative displacement is σ² = d·U₁·d + d·U₂·d − 2⟨(d·u₁)(d·u₂)⟩, where U is an atom's own mean square displacement and the last term is summed over all the phonons with their phases.

### Polymorph S253

The phonons are the learned potential's, from a supercell of 144 atoms and a mesh of 8×8×6 wave vectors. Distances are those of its static structure, with no thermal expansion.

#### Near contacts

Each row is a set of contacts that symmetry makes equal, in the first shell of its two elements. Two elements are listed if their shortest distance is within 1.25 times the larger of their nearest-neighbour distances. A shell ends at the widest gap in their distances that begins within 1.35 times the shortest. σ² is in Å². The last column is the share of the two atoms' separate motion at 300 K that their moving together removes.

| Pair | Length (Å) | In the primitive cell | σ² at 20 K | σ² at 100 K | σ² at 200 K | σ² at 300 K | σ² at 450 K | σ² at 600 K | Correlation |
| --- | --- | --- | --- | --- | --- | --- | --- | --- | --- |
| Rb–Mg | 4.639 | 2 | 0.0081 | 0.0187 | 0.0347 | 0.0513 | 0.0763 | 0.1015 | 34% |
| Rb–Mg | 4.655 | 2 | 0.0086 | 0.0208 | 0.0389 | 0.0576 | 0.0858 | 0.1141 | 35% |
| Rb–Mg | 4.689 | 2 | 0.0083 | 0.0197 | 0.0366 | 0.0541 | 0.0805 | 0.1071 | 29% |
| Rb–Mg | 4.827 | 2 | 0.0093 | 0.0244 | 0.0461 | 0.0682 | 0.1018 | 0.1354 | 19% |
| Mg–I | 2.672 | 1 | 0.0031 | 0.0034 | 0.0045 | 0.0060 | 0.0084 | 0.0110 | 88% |
| Mg–I | 2.686 | 1 | 0.0032 | 0.0035 | 0.0047 | 0.0064 | 0.0090 | 0.0118 | 88% |
| Mg–I | 2.689 | 1 | 0.0033 | 0.0036 | 0.0048 | 0.0064 | 0.0091 | 0.0119 | 88% |
| Mg–I | 2.702 | 1 | 0.0033 | 0.0037 | 0.0051 | 0.0068 | 0.0097 | 0.0127 | 90% |
| Mg–I | 2.705 | 1 | 0.0033 | 0.0037 | 0.0051 | 0.0069 | 0.0098 | 0.0128 | 87% |
| Mg–I | 2.708 | 1 | 0.0034 | 0.0038 | 0.0052 | 0.0070 | 0.0100 | 0.0131 | 87% |
| Mg–I | 2.709 | 2 | 0.0033 | 0.0037 | 0.0051 | 0.0070 | 0.0099 | 0.0130 | 88% |
| Mg–I | 2.717 | 2 | 0.0034 | 0.0038 | 0.0054 | 0.0073 | 0.0104 | 0.0136 | 88% |
| Mg–I | 2.718 | 2 | 0.0034 | 0.0039 | 0.0055 | 0.0074 | 0.0106 | 0.0139 | 88% |
| Mg–I | 2.720 | 2 | 0.0034 | 0.0039 | 0.0054 | 0.0073 | 0.0104 | 0.0136 | 88% |
| Mg–I | 2.722 | 1 | 0.0034 | 0.0038 | 0.0053 | 0.0072 | 0.0102 | 0.0134 | 90% |
| Mg–I | 2.734 | 1 | 0.0035 | 0.0039 | 0.0055 | 0.0075 | 0.0107 | 0.0141 | 90% |
| Rb–I | 3.825 | 2 | 0.0065 | 0.0176 | 0.0341 | 0.0508 | 0.0760 | 0.1012 | 43% |
| Rb–I | 3.840 | 2 | 0.0071 | 0.0204 | 0.0396 | 0.0590 | 0.0883 | 0.1177 | 41% |
| Rb–I | 3.843 | 2 | 0.0064 | 0.0173 | 0.0334 | 0.0498 | 0.0745 | 0.0993 | 39% |
| Rb–I | 3.858 | 2 | 0.0066 | 0.0181 | 0.0351 | 0.0523 | 0.0783 | 0.1043 | 36% |
| Rb–I | 3.885 | 2 | 0.0077 | 0.0230 | 0.0449 | 0.0671 | 0.1004 | 0.1337 | 34% |
| Rb–I | 3.894 | 2 | 0.0078 | 0.0234 | 0.0457 | 0.0683 | 0.1022 | 0.1361 | 29% |
| Rb–I | 3.925 | 2 | 0.0078 | 0.0234 | 0.0456 | 0.0681 | 0.1019 | 0.1358 | 30% |
| Rb–I | 3.936 | 2 | 0.0086 | 0.0277 | 0.0541 | 0.0809 | 0.1211 | 0.1613 | 17% |
| Rb–I | 3.952 | 2 | 0.0114 | 0.0410 | 0.0808 | 0.1208 | 0.1810 | 0.2412 | 27% |
| Rb–I | 4.097 | 2 | 0.0125 | 0.0464 | 0.0916 | 0.1370 | 0.2053 | 0.2737 | 0% |
| Hg–I | 2.688 | 2 | 0.0015 | 0.0021 | 0.0035 | 0.0051 | 0.0075 | 0.0099 | 90% |
| Tl–I | 3.368 | 2 | 0.0058 | 0.0196 | 0.0384 | 0.0574 | 0.0860 | 0.1145 | 52% |
| Tl–I | 3.379 | 2 | 0.0050 | 0.0153 | 0.0298 | 0.0445 | 0.0666 | 0.0887 | 57% |
| Tl–I | 3.406 | 2 | 0.0055 | 0.0180 | 0.0351 | 0.0525 | 0.0786 | 0.1048 | 52% |
| Tl–I | 3.452 | 2 | 0.0042 | 0.0115 | 0.0223 | 0.0333 | 0.0498 | 0.0663 | 54% |
| Tl–I | 3.456 | 1 | 0.0037 | 0.0098 | 0.0189 | 0.0282 | 0.0421 | 0.0560 | 53% |
| Tl–I | 3.470 | 1 | 0.0038 | 0.0101 | 0.0194 | 0.0289 | 0.0432 | 0.0575 | 52% |
| Tl–I | 3.478 | 2 | 0.0045 | 0.0126 | 0.0244 | 0.0364 | 0.0545 | 0.0726 | 57% |
| Tl–I | 3.500 | 2 | 0.0048 | 0.0143 | 0.0279 | 0.0417 | 0.0624 | 0.0831 | 46% |
| Tl–I | 3.529 | 2 | 0.0047 | 0.0142 | 0.0276 | 0.0413 | 0.0617 | 0.0823 | 44% |
| Tl–I | 3.533 | 2 | 0.0082 | 0.0305 | 0.0602 | 0.0901 | 0.1350 | 0.1799 | 30% |
| Tl–I | 3.543 | 2 | 0.0046 | 0.0131 | 0.0254 | 0.0379 | 0.0567 | 0.0755 | 45% |
| Tl–I | 3.552 | 2 | 0.0055 | 0.0175 | 0.0342 | 0.0511 | 0.0765 | 0.1019 | 40% |
| Tl–I | 3.558 | 2 | 0.0047 | 0.0143 | 0.0278 | 0.0415 | 0.0621 | 0.0827 | 42% |
| Tl–I | 3.558 | 2 | 0.0041 | 0.0123 | 0.0238 | 0.0355 | 0.0531 | 0.0708 | 46% |
| Tl–I | 3.574 | 2 | 0.0050 | 0.0152 | 0.0296 | 0.0442 | 0.0662 | 0.0882 | 46% |
| Tl–I | 3.575 | 2 | 0.0061 | 0.0203 | 0.0398 | 0.0595 | 0.0891 | 0.1187 | 43% |
| Tl–I | 3.593 | 1 | 0.0046 | 0.0140 | 0.0272 | 0.0406 | 0.0608 | 0.0810 | 37% |
| Tl–I | 3.603 | 2 | 0.0047 | 0.0143 | 0.0278 | 0.0415 | 0.0622 | 0.0828 | 39% |
| Tl–I | 3.640 | 2 | 0.0050 | 0.0158 | 0.0308 | 0.0460 | 0.0689 | 0.0917 | 33% |
| Tl–I | 3.647 | 2 | 0.0065 | 0.0221 | 0.0434 | 0.0649 | 0.0971 | 0.1294 | 43% |
| Tl–I | 3.648 | 2 | 0.0074 | 0.0265 | 0.0523 | 0.0782 | 0.1172 | 0.1561 | 31% |
| Tl–I | 3.665 | 2 | 0.0083 | 0.0308 | 0.0608 | 0.0910 | 0.1363 | 0.1817 | 26% |
| Tl–I | 3.686 | 2 | 0.0074 | 0.0265 | 0.0523 | 0.0782 | 0.1172 | 0.1562 | 21% |
| Tl–I | 3.689 | 2 | 0.0067 | 0.0234 | 0.0461 | 0.0689 | 0.1032 | 0.1376 | 29% |
| Tl–I | 3.711 | 2 | 0.0083 | 0.0310 | 0.0612 | 0.0916 | 0.1373 | 0.1830 | 19% |
| Tl–I | 3.730 | 2 | 0.0081 | 0.0300 | 0.0593 | 0.0887 | 0.1330 | 0.1772 | 19% |
| Tl–I | 3.741 | 2 | 0.0085 | 0.0315 | 0.0622 | 0.0931 | 0.1395 | 0.1859 | 13% |
| Tl–I | 3.742 | 2 | 0.0092 | 0.0348 | 0.0688 | 0.1030 | 0.1544 | 0.2058 | 19% |
| Tl–I | 3.743 | 2 | 0.0083 | 0.0309 | 0.0610 | 0.0913 | 0.1368 | 0.1823 | 14% |
| Tl–I | 3.744 | 2 | 0.0124 | 0.0512 | 0.1017 | 0.1523 | 0.2283 | 0.3043 | −5% |
| Tl–I | 3.849 | 1 | 0.0062 | 0.0212 | 0.0417 | 0.0624 | 0.0934 | 0.1245 | 20% |
| Tl–I | 3.976 | 2 | 0.0105 | 0.0411 | 0.0814 | 0.1219 | 0.1828 | 0.2436 | 11% |
| Tl–I | 4.029 | 2 | 0.0089 | 0.0337 | 0.0665 | 0.0996 | 0.1493 | 0.1989 | 8% |
| Tl–I | 4.191 | 2 | 0.0172 | 0.0747 | 0.1486 | 0.2227 | 0.3338 | 0.4451 | −19% |
| Tl–I | 4.434 | 2 | 0.0133 | 0.0553 | 0.1099 | 0.1646 | 0.2468 | 0.3290 | −11% |
| Hg–Hg | 2.563 | 1 | 0.0010 | 0.0012 | 0.0019 | 0.0026 | 0.0038 | 0.0051 | 95% |
| Tl–Hg | 3.805 | 2 | 0.0057 | 0.0203 | 0.0400 | 0.0598 | 0.0896 | 0.1194 | 36% |
| Tl–Hg | 4.133 | 2 | 0.0051 | 0.0181 | 0.0356 | 0.0532 | 0.0797 | 0.1062 | 34% |
| Tl–Hg | 4.644 | 2 | 0.0084 | 0.0336 | 0.0665 | 0.0996 | 0.1493 | 0.1991 | 29% |
| Tl–Tl | 3.716 | 1 | 0.0042 | 0.0130 | 0.0254 | 0.0380 | 0.0569 | 0.0758 | 52% |
| Tl–Tl | 3.956 | 1 | 0.0051 | 0.0171 | 0.0335 | 0.0502 | 0.0751 | 0.1001 | 42% |

Where a shell is narrow, a measurement sees its thermal σ² and the static variance of its lengths added together. By kind, and split at any gap of over 0.2 Å, these are:

| Pair | Contacts in the primitive cell | Mean length (Å) | Static variance (Å²) | Thermal σ² at 20 K (Å²) | At 300 K | Range of lengths (Å) | Range of σ² at 300 K |
| --- | --- | --- | --- | --- | --- | --- | --- |
| Rb–Mg | 8 | 4.703 | 0.0055 | 0.0086 | 0.0578 | 4.639 to 4.827 | 0.0513 to 0.0682 |
| Mg–I | 16 | 2.709 | 0.0002 | 0.0034 | 0.0070 | 2.672 to 2.734 | 0.0060 to 0.0075 |
| Rb–I | 20 | 3.905 | 0.0058 | 0.0082 | 0.0754 | 3.825 to 4.097 | 0.0498 to 0.1370 |
| Hg–I | 2 | 2.688 | 0.0000 | 0.0015 | 0.0051 | 2.688 to 2.688 | 0.0051 to 0.0051 |
| Tl–I from 3.37 Å | 64 | 3.637 | 0.0320 | 0.0068 | 0.0712 | 3.368 to 4.191 | 0.0282 to 0.2227 |
| Tl–I from 4.43 Å | 2 | 4.434 | 0.0000 | 0.0133 | 0.1646 | 4.434 to 4.434 | 0.1646 to 0.1646 |
| Hg–Hg | 1 | 2.563 | 0.0000 | 0.0010 | 0.0026 | 2.563 to 2.563 | 0.0026 to 0.0026 |
| Tl–Hg from 3.81 Å | 2 | 3.805 | 0.0000 | 0.0057 | 0.0598 | 3.805 to 3.805 | 0.0598 to 0.0598 |
| Tl–Hg from 4.13 Å | 2 | 4.133 | 0.0000 | 0.0051 | 0.0532 | 4.133 to 4.133 | 0.0532 to 0.0532 |
| Tl–Hg from 4.64 Å | 2 | 4.644 | 0.0000 | 0.0084 | 0.0996 | 4.644 to 4.644 | 0.0996 to 0.0996 |
| Tl–Tl from 3.72 Å | 1 | 3.716 | 0.0000 | 0.0042 | 0.0380 | 3.716 to 3.716 | 0.0380 to 0.0380 |
| Tl–Tl from 3.96 Å | 1 | 3.956 | 0.0000 | 0.0051 | 0.0502 | 3.956 to 3.956 | 0.0502 to 0.0502 |

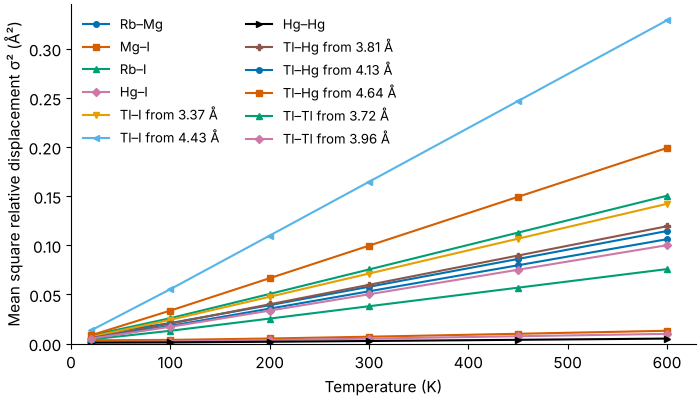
The mean σ² of each kind of near contact in S253. A stiff bond has a small value that rises slowly.

#### Pair distribution

Every pair within 13.5 Å adds a Gaussian of variance σ² at its distance. With ρᵢⱼ(r) the pairs of two elements per Å and per atom, each counted from both of its atoms, ρ the atoms per Å³ and w an element's weight, G(r) = Σ wᵢ·wⱼ·ρᵢⱼ(r)/(⟨w⟩²·r) − 4πr·ρ. Here ρ = 1/38.663. For X-rays w is taken as the atomic number, and for neutrons it is the natural element's scattering length in pymatgen's table. At 300 K, in 1/Å²:

| r (Å) | X-rays | neutrons |
| --- | --- | --- |
| 1.20 | −0.39 | −0.39 |
| 1.30 | −0.42 | −0.42 |
| 1.40 | −0.46 | −0.46 |
| 1.50 | −0.49 | −0.49 |
| 1.60 | −0.52 | −0.52 |
| 1.70 | −0.55 | −0.55 |
| 1.80 | −0.59 | −0.59 |
| 1.90 | −0.62 | −0.62 |
| 2.00 | −0.65 | −0.65 |
| 2.10 | −0.68 | −0.68 |
| 2.20 | −0.72 | −0.72 |
| 2.30 | −0.75 | −0.75 |
| 2.40 | −0.78 | −0.77 |
| 2.50 | −0.61 | −0.45 |
| 2.60 | −0.27 | 0.28 |
| 2.70 | −0.21 | 0.52 |
| 2.80 | −0.58 | −0.20 |
| 2.90 | −0.77 | −0.73 |
| 3.00 | −0.68 | −0.70 |
| 3.10 | −0.45 | −0.52 |
| 3.20 | −0.08 | −0.23 |
| 3.30 | 0.40 | 0.15 |
| 3.40 | 0.91 | 0.55 |
| 3.50 | 1.25 | 0.83 |
| 3.60 | 1.32 | 0.92 |
| 3.70 | 1.17 | 0.84 |
| 3.80 | 0.95 | 0.68 |
| 3.90 | 0.78 | 0.55 |
| 4.00 | 0.69 | 0.46 |
| 4.10 | 0.62 | 0.42 |
| 4.20 | 0.53 | 0.40 |
| 4.30 | 0.42 | 0.42 |
| 4.40 | 0.35 | 0.48 |
| 4.50 | 0.28 | 0.53 |
| 4.60 | 0.19 | 0.48 |
| 4.70 | 0.05 | 0.34 |
| 4.80 | −0.09 | 0.14 |
| 4.90 | −0.21 | −0.06 |
| 5.00 | −0.34 | −0.26 |
| 5.10 | −0.50 | −0.47 |
| 5.20 | −0.68 | −0.67 |
| 5.30 | −0.83 | −0.83 |
| 5.40 | −0.92 | −0.92 |
| 5.50 | −0.95 | −0.94 |
| 5.60 | −0.93 | −0.92 |
| 5.70 | −0.88 | −0.86 |
| 5.80 | −0.82 | −0.77 |
| 5.90 | −0.75 | −0.63 |
| 6.00 | −0.65 | −0.45 |
| 6.10 | −0.53 | −0.26 |
| 6.20 | −0.36 | −0.06 |
| 6.30 | −0.12 | 0.12 |
| 6.40 | 0.17 | 0.31 |
| 6.50 | 0.50 | 0.52 |
| 6.60 | 0.84 | 0.74 |
| 6.70 | 1.12 | 0.94 |
| 6.80 | 1.29 | 1.05 |
| 6.90 | 1.31 | 1.04 |
| 7.00 | 1.18 | 0.92 |
| 7.10 | 0.94 | 0.71 |
| 7.20 | 0.66 | 0.46 |
| 7.30 | 0.37 | 0.21 |
| 7.40 | 0.12 | 0.00 |
| 7.50 | −0.10 | −0.16 |
| 7.60 | −0.28 | −0.27 |
| 7.70 | −0.43 | −0.34 |
| 7.80 | −0.54 | −0.38 |
| 7.90 | −0.61 | −0.40 |
| 8.00 | −0.61 | −0.41 |

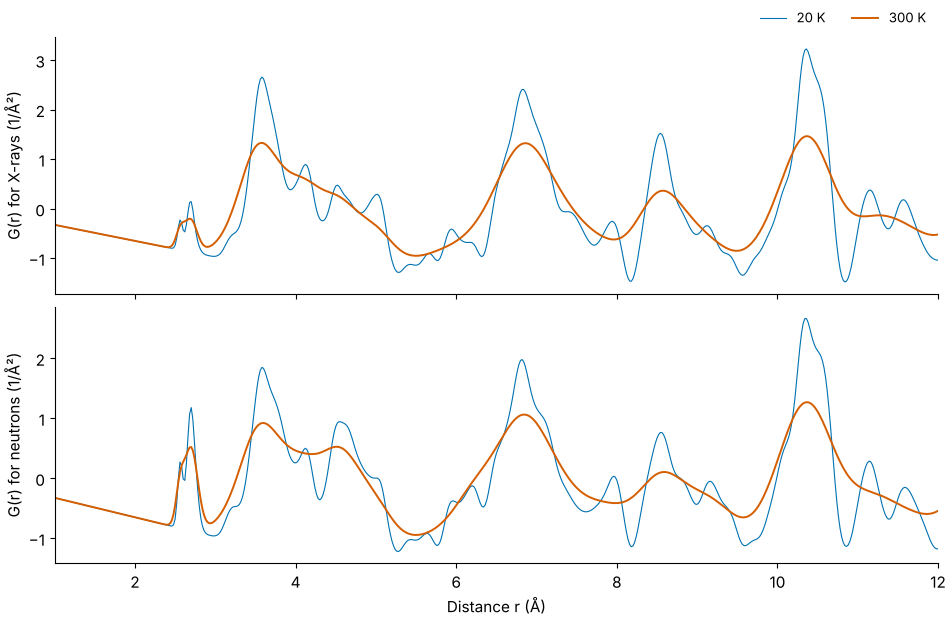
The reduced pair distribution function of S253 at 20 and 300 K, weighted for X-rays and for neutrons. The peaks' widths come from harmonic vibration alone, with no instrument's blur.

#### Kinetic energies and isotopes

An atom's kinetic energy K is half of its share of every mode's energy, and its mean force constant is its mass times its mean square angular frequency. K exceeds the classical 3kT/2 by an amount that, when hot, goes as the force constant over the mass, so among one element's sites the stiffest draws the heavy isotopes most. Modes too soft to count elsewhere are given their classical energy here. For a nominal isotope one unit heavier than the element's mean mass m, whether or not it has one, ln β = (K/kT − 3/2)/(m + 1), to first order in the mass. For the first site below at 300 K that is (43.312/25.852 − 1.5)/(24.30 + 1) = 6.93×10⁻³. Between two phases at equilibrium the difference of their 1000 ln β is the vibrational part of the fractionation, per thousand. In the heaviest elements the nucleus's size matters more.

| Element | Atoms | Nearest neighbour (Å) | K at 20 K (meV) | K at 300 K | K at 600 K | Force constant (N/m) | 1000 ln β at 300 K | At 600 K |
| --- | --- | --- | --- | --- | --- | --- | --- | --- |
| Mg | 1 | 2.672 | 22.396 | 43.312 | 79.868 | 90 | 6.93 | 1.77 |
| Mg | 1 | 2.689 | 22.218 | 43.236 | 79.828 | 88 | 6.81 | 1.74 |
| Mg | 1 | 2.702 | 22.150 | 43.215 | 79.818 | 88 | 6.78 | 1.73 |
| Mg | 1 | 2.686 | 22.182 | 43.230 | 79.826 | 88 | 6.81 | 1.73 |
| Rb | 2 | 3.825 | 5.036 | 38.984 | 77.659 | 14 | 0.09 | 0.02 |
| I | 1 | 2.708 | 6.010 | 39.188 | 77.763 | 42 | 0.12 | 0.03 |
| I | 1 | 2.686 | 5.653 | 39.166 | 77.752 | 40 | 0.12 | 0.03 |
| I | 2 | 2.709 | 5.932 | 39.173 | 77.755 | 40 | 0.12 | 0.03 |
| I | 2 | 2.718 | 6.259 | 39.202 | 77.770 | 43 | 0.13 | 0.03 |
| I | 1 | 2.689 | 5.838 | 39.188 | 77.763 | 42 | 0.12 | 0.03 |
| I | 1 | 2.734 | 6.213 | 39.194 | 77.766 | 42 | 0.13 | 0.03 |
| I | 2 | 2.717 | 6.477 | 39.222 | 77.779 | 45 | 0.13 | 0.03 |
| I | 2 | 2.720 | 6.207 | 39.193 | 77.765 | 42 | 0.13 | 0.03 |
| I | 1 | 2.702 | 6.010 | 39.187 | 77.762 | 42 | 0.12 | 0.03 |
| I | 1 | 2.705 | 5.984 | 39.188 | 77.763 | 42 | 0.12 | 0.03 |
| I | 1 | 2.722 | 6.221 | 39.204 | 77.771 | 43 | 0.13 | 0.03 |
| I | 1 | 2.672 | 5.862 | 39.204 | 77.771 | 43 | 0.13 | 0.03 |
| I | 2 | 3.368 | 5.845 | 39.072 | 77.703 | 30 | 0.09 | 0.02 |
| I | 2 | 2.688 | 6.908 | 39.313 | 77.825 | 54 | 0.16 | 0.04 |
| Hg | 2 | 2.563 | 6.651 | 39.390 | 77.865 | 98 | 0.12 | 0.03 |
| Tl | 2 | 3.379 | 3.734 | 38.870 | 77.602 | 15 | 0.02 | 0.00 |
| Tl | 1 | 3.452 | 4.129 | 38.903 | 77.619 | 20 | 0.02 | 0.01 |
| Tl | 1 | 3.456 | 3.971 | 38.890 | 77.612 | 18 | 0.02 | 0.01 |
| Tl | 2 | 3.368 | 3.998 | 38.892 | 77.613 | 19 | 0.02 | 0.01 |
| Tl | 2 | 3.406 | 3.816 | 38.875 | 77.605 | 16 | 0.02 | 0.00 |

### Limits

As a test, six supercells were drawn from the harmonic phonons' own distribution of displacements, with zero-point motion. This is the rms force that the harmonic constants miss in them, as a share of the whole, at the first of 100, 300 and 600 K where it passes 40%. A large share need not shift an element's mean frequency much.

| T (K) | All atoms of S253 | Mg | Rb | I | Hg | Tl |
| --- | --- | --- | --- | --- | --- | --- |
| 100 | 29% | 20% | 32% | 27% | 44% | 37% |
| 300 | 51% | 33% | 58% | 48% | 68% | 60% |

The motion is harmonic, so the peaks are symmetric. These values have no error bar of their own. With the force constants interpolated between the supercell's own wave vectors, S253 has imaginary modes down to 0.05i THz, which are left out of any sum that meets them. They may be artefacts of that interpolation. In S253 51% of the rms force at 300 K isn't harmonic, so its values at that temperature and above are rough. For Hg in S253 44% of the rms force isn't harmonic at 100 K, so that element's motion is rough from there. No separate long-range electric term is added to the phonons, so the splitting of longitudinal from transverse optical modes is missing at Γ and rough near it. A shell ends at the widest gap in its distances that begins within 1.35 times the shortest. For loose contacts a small change of structure can move that end far, so their counts and means can't be compared between polymorphs. The Tl–Hg contacts stop at 4.644 Å, and the next is at 5.370 Å. Neutrons are strongly absorbed by natural Hg, and that absorption is left out.

## Optical properties of RbMg2Tl4HgI10 in polymorph S253

It is one ordered structure, in space group Pm.

#### Set-up

The cell has 36 atoms, and these vectors in Å, which fix the axes x, y and z and all fractional coordinates: a₁ = (-10.4181, 0.0000, 0.0191); a₂ = (2.4100, 0.0000, -10.1500); a₃ = (0.0000, -13.4932, 0.0000). The ground state is that of r²SCAN+rVV10 in VASP, at 600 eV on a 2×2×2 mesh, with 326 valence electrons.

```
       N       E                     dE             d eps       ncg     rms          rms(c)
DAV:   1    -0.108677763506E+04   -0.10868E+04   -0.10727E+01  5025   0.157E+01    0.745E+00
DAV:   2    -0.108660622023E+04    0.17141E+00   -0.18548E+00  5505   0.622E+00    0.604E+00
DAV:   3    -0.108652212367E+04    0.84097E-01   -0.23555E-01  5820   0.207E+00    0.414E+00
DAV:   4    -0.108648340617E+04    0.38717E-01   -0.10719E-01  5505   0.109E+00    0.756E-01
DAV:   5    -0.108648547955E+04   -0.20734E-02   -0.62370E-02  5250   0.593E-01    0.880E-01
DAV:   6    -0.108648373443E+04    0.17451E-02   -0.63735E-03  5850   0.317E-01    0.888E-01
DAV:   7    -0.108648281479E+04    0.91964E-03   -0.14122E-03  5820   0.138E-01    0.680E-01
DAV:   8    -0.108648180863E+04    0.10062E-02   -0.15012E-03  4620   0.176E-01    0.208E-01
DAV:   9    -0.108648179136E+04    0.17272E-04   -0.48463E-04  5205   0.790E-02    0.125E-01
DAV:  10    -0.108648177605E+04    0.15311E-04   -0.90339E-05  4110   0.322E-02    0.956E-02
DAV:  11    -0.108648177834E+04   -0.22959E-05   -0.41135E-05  3780   0.221E-02
   1 F= -.10864818E+04 E0= -.10864818E+04  d E =-.110892E-26
```

Its density was then held while many empty bands were found on other meshes. ε₂ is the sum of the squared dipoles of all the vertical transitions at each energy, broadened by Gaussians of 0.1 eV, since tetrahedra need too much memory in so large a cell. This treats electrons and holes as independent, so it has no excitons, no local fields and no transitions that need a phonon. These are the optical run's main settings.

```
ENCUT = 600
NBANDS = 554
ISMEAR = 0
SIGMA = 0.1
METAGGA = R2SCAN
LUSE_VDW = True
BPARAM = 11.95
CPARAM = 0.0093
ICHARG = 11
LOPTICS = True
OMEGAMAX = 120
NEDOS = 12001
CSHIFT = 1e-06
```

#### Convergence

Both meshes are moved off Γ by half a step, along each axis that has more than one point. A point that lies right on a light band's edge gives that edge too much weight. Here the edge isn't at Γ, so the mesh whose least direct gap is nearer the true one may overshoot, and the other fall short.

On the 3×3×2 mesh VASP's real part begins with the static tensor:

```
  frequency dependent      REAL DIELECTRIC FUNCTION (independent particle, no local field effects) density-density
     E(ev)        X           Y           Z
    0.000000    4.903126    5.306739    4.924043
```

On the 4×4×3 mesh VASP's real part begins with the static tensor:

```
  frequency dependent      REAL DIELECTRIC FUNCTION (independent particle, no local field effects) density-density
     E(ev)        X           Y           Z
    0.000000    4.903250    5.317015    4.923611
```

| Mesh | Distinct points | Bands | Complete to (eV) | Least direct gap (eV) | ε₁(0) along x | Along y | Along z | Mean |
| --- | --- | --- | --- | --- | --- | --- | --- | --- |
| 3×3×2 | 5 | 600 | 25.05 | 2.543 | 4.903 | 5.306 | 4.923 | 5.044 |
| 4×4×3 | 16 | 600 | 24.99 | 2.491 | 4.903 | 5.316 | 4.923 | 5.047 |

A run is complete up to its top band's lowest level, measured from the valence top. VASP rounds the number of bands up to suit its processors, so two meshes can have unlike numbers. The finer mesh is the one used from here on. As a check, the static limit was also summed directly from the dipoles at the mesh's points, as ε = 1 + (8π e²/V) Σ w r²/ΔE, where r² is the squared dipole as a mean over x, y and z, with e² = 14.400 eV Å, V = 1426.19 Å³ and w each point's weight with its spins. That gives 5.047, against 5.048 from VASP. Up to 22 eV, where both runs are complete, this sum is 4.992 on the coarser mesh and 4.995 on the finer. The table shows how this sum and the oscillator strengths build up with the transitions' energy.

| Up to (eV) | ε₁(0) so far | Electrons' worth of strength |
| --- | --- | --- |
| 3 | 1.180 | 1.35 |
| 4 | 1.559 | 6.40 |
| 5 | 2.500 | 26.67 |
| 6 | 3.264 | 50.11 |
| 7 | 3.698 | 69.00 |
| 8 | 4.061 | 90.05 |
| 9 | 4.349 | 111.51 |
| 10 | 4.548 | 129.89 |
| 12 | 4.738 | 153.08 |
| 14 | 4.833 | 169.58 |
| 16 | 4.906 | 186.35 |
| 18 | 4.949 | 199.20 |
| 20 | 4.978 | 209.81 |
| 22 | 4.995 | 217.72 |
| 24 | 5.008 | 224.72 |
| 26 | 5.018 | 230.92 |
| 28 | 5.025 | 236.44 |
| 30 | 5.032 | 242.50 |
| all | 5.047 | 260.33 |

A complete set of bands would give about the cell's 326 electrons, so 66 are missing, all in transitions above 24.99 eV. One electron's strength at the energy ΔE adds (4π e² ħ²/mV)/ΔE² = 0.97 eV²/ΔE² to the static permittivity. So the permittivity here is too low, by at most 66 × 0.97/24.99² = 0.10, and by less as far as those transitions lie higher.

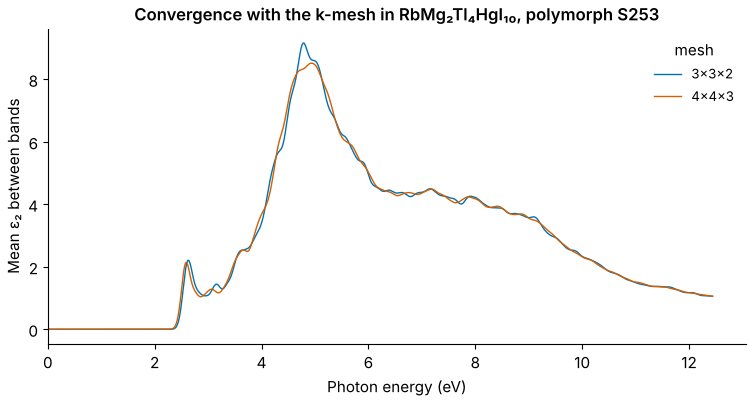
The mean ε₂ of transitions between bands on each k-mesh, as calculated, with no shift and no further smoothing.

#### The gap

The band edges were sought on the finer mesh and in a further run at the held density, at Γ and at the band edges' own points. These are VASP's levels in eV round the gap, where the edges and the least direct gap lie.

```
 k-point     1 :       0.3750    0.3750    0.1667
  band No.  band energies     occupation
    162       1.1009      2.00000
    163       1.2376      2.00000
    164       3.7282      0.00000
    165       4.4969      0.00000
 k-point     3 :       0.3333    0.0000    0.0000
  band No.  band energies     occupation
    162       1.0384      2.00000
    163       1.1396      2.00000
    164       3.6597      0.00000
    165       4.4126      0.00000
 k-point     2 :       0.3333    0.3333    0.0000
  band No.  band energies     occupation
    162       1.0809      2.00000
    163       1.2279      2.00000
    164       3.6793      0.00000
    165       4.4209      0.00000
```

So r²SCAN+rVV10 has the valence top at (0.375, 0.375, 0.167) and the conduction bottom at (0.333, 0, 0), and its gap is 3.6597 − 1.2376 = 2.422 eV. The least direct gap is 2.451 eV, at (0.333, 0.333, 0).

A semilocal functional tends to make gaps too narrow, so the levels were calculated again in the hybrid HSE06. A gap needs fewer k-points than a spectrum does. It was run at 500 eV on a 2×2×2 mesh, with the band edges' own points added at no weight where the mesh lacks them. r²SCAN was run first with the same settings and no rVV10, to give the starting orbitals and a gap to compare with.

```
 k-point     4 :       0.5000    0.5000    0.0000
  band No.  band energies     occupation
    162       1.1658      2.00000
    163       1.2396      2.00000
    164       3.7510      0.00000
    165       4.5136      0.00000
 k-point     2 :       0.5000    0.0000    0.0000
  band No.  band energies     occupation
    162       1.0763      2.00000
    163       1.1465      2.00000
    164       3.6691      0.00000
    165       4.4449      0.00000
 k-point     9 :       0.3333    0.3333    0.0000
  band No.  band energies     occupation
    162       1.0935      2.00000
    163       1.2358      2.00000
    164       3.6974      0.00000
    165       4.4637      0.00000
```

Its gap is 3.6691 − 1.2396 = 2.429 eV, and its least direct gap among these few points 2.462 eV. The hybrid then took these settings and cycles.

```
ENCUT = 500
NBANDS = 195
GGA = PE
LHFCALC = True
HFSCREEN = 0.20787
PRECFOCK = Fast
```

```
       N       E                     dE             d eps       ncg     rms          rms(c)
DAV:   1    -0.106802522661E+03   -0.10680E+03   -0.60245E+00  4710   0.799E+00    0.840E+00
DAV:   2    -0.106856555821E+03   -0.54033E-01   -0.33775E-01  6615   0.219E+00    0.623E+00
DAV:   3    -0.106852030041E+03    0.45258E-02   -0.26476E-02  6960   0.543E-01    0.497E+00
DAV:   4    -0.106848435647E+03    0.35944E-02   -0.43371E-03  4230   0.261E-01    0.368E+00
DAV:   5    -0.106846745085E+03    0.16906E-02   -0.15280E-03  2865   0.176E-01    0.274E+00
DAV:   6    -0.106845949733E+03    0.79535E-03   -0.98470E-04  2580   0.175E-01    0.204E+00
DAV:   7    -0.106845584630E+03    0.36510E-03   -0.10067E-03  2565   0.156E-01    0.152E+00
DAV:   8    -0.106845431769E+03    0.15286E-03   -0.78718E-04  2460   0.170E-01
   1 F= -.10684543E+03 E0= -.10684543E+03  d E =-.227787E-74
```

These are its levels at every point that was run.

```
 k-point     1 :       0.0000    0.0000    0.0000
  band No.  band energies     occupation
    162       0.7325      2.00000
    163       0.9297      2.00000
    164       3.9230      0.00000
    165       4.5174      0.00000
 k-point     2 :       0.5000    0.0000    0.0000
  band No.  band energies     occupation
    162       0.7592      2.00000
    163       0.8963      2.00000
    164       3.8793      0.00000
    165       4.5079      0.00000
 k-point     3 :       0.0000    0.5000    0.0000
  band No.  band energies     occupation
    162       0.7336      2.00000
    163       0.9143      2.00000
    164       3.8864      0.00000
    165       4.5520      0.00000
 k-point     4 :       0.5000    0.5000    0.0000
  band No.  band energies     occupation
    162       0.8792      2.00000
    163       0.9989      2.00000
    164       3.9702      0.00000
    165       4.5634      0.00000
 k-point     5 :       0.0000    0.0000    0.5000
  band No.  band energies     occupation
    162       0.7554      2.00000
    163       0.8238      2.00000
    164       4.2690      0.00000
    165       4.7711      0.00000
 k-point     6 :       0.5000    0.0000    0.5000
  band No.  band energies     occupation
    162       0.7856      2.00000
    163       0.8767      2.00000
    164       4.1846      0.00000
    165       4.8286      0.00000
 k-point     7 :       0.0000    0.5000    0.5000
  band No.  band energies     occupation
    162       0.7631      2.00000
    163       0.9338      2.00000
    164       4.1293      0.00000
    165       4.8128      0.00000
 k-point     8 :       0.5000    0.5000    0.5000
  band No.  band energies     occupation
    162       0.8429      2.00000
    163       0.9871      2.00000
    164       4.0679      0.00000
    165       4.7114      0.00000
 k-point     9 :       0.3333    0.3333    0.0000
  band No.  band energies     occupation
    162       0.7636      2.00000
    163       0.9897      2.00000
    164       3.9090      0.00000
    165       4.5248      0.00000
 k-point    10 :       0.3333    0.0000    0.0000
  band No.  band energies     occupation
    162       0.7456      2.00000
    163       0.8964      2.00000
    164       3.8908      0.00000
    165       4.5204      0.00000
```

The valence top lies at (0.5, 0.5, 0) and the conduction bottom at (0.5, 0, 0), so the gap is 3.8793 − 0.9989 = 2.880 eV. Among these points the least direct gap is 2.919 eV, at (0.333, 0.333, 0). At the same settings the hybrid thus changes the gap by +0.451 eV. Those settings, with no rVV10, a lower cutoff and fewer points, take the gap from r²SCAN+rVV10's 2.422 to 2.429 eV, which no error bar here covers. Against the gap of the spectrum's own bands, HSE06's lies 2.8804 − 2.4221 = 0.4583 eV higher. Moving all their empty levels up by that puts their least direct gap at 2.451 + 0.458 = 2.91 eV.

For an error bar both were run again on a 1×1×1 mesh. First r²SCAN, then HSE06:

```
 k-point     2 :       0.3333    0.3333    0.0000
  band No.  band energies     occupation
    162       1.0870      2.00000
    163       1.2316      2.00000
    164       3.7112      0.00000
    165       4.4605      0.00000
 k-point     3 :       0.3333    0.0000    0.0000
  band No.  band energies     occupation
    162       1.0439      2.00000
    163       1.1517      2.00000
    164       3.6917      0.00000
    165       4.4527      0.00000
```

```
 k-point     2 :       0.3333    0.3333    0.0000
  band No.  band energies     occupation
    162       0.7624      2.00000
    163       0.9922      2.00000
    164       3.9278      0.00000
    165       4.5178      0.00000
 k-point     3 :       0.3333    0.0000    0.0000
  band No.  band energies     occupation
    162       0.7403      2.00000
    163       0.8927      2.00000
    164       3.9124      0.00000
    165       4.5194      0.00000
```

Here the gaps are 3.6917 − 1.2316 = 2.460 eV and 3.9124 − 0.9922 = 2.920 eV, so the hybrid's change is +0.460 eV. HSE06's gaps on the two meshes differ by |2.8804 − 2.9202| = 0.0398 eV.

Heavy atoms' orbitals make up part of the band edges, so r²SCAN was also run with spinors and spin–orbit coupling, self-consistently on a 1×1×1 mesh with the band edges' own points added. These are the edges without the coupling, and then with it, where each level holds one electron.

```
 k-point     2 :       0.3333    0.3333    0.0000
  band No.  band energies     occupation
    162       1.0167      2.00000
    163       1.1613      2.00000
    164       3.6409      0.00000
    165       4.3902      0.00000
 k-point     3 :       0.3333    0.0000    0.0000
  band No.  band energies     occupation
    162       0.9736      2.00000
    163       1.0814      2.00000
    164       3.6215      0.00000
    165       4.3824      0.00000
```

```
 k-point     2 :       0.3333    0.3333    0.0000
  band No.  band energies     occupation
    323       1.1708      1.00000
    324       1.1784      1.00000
    325       1.2728      1.00000
    326       1.2759      1.00000
    327       3.6052      0.00000
    328       3.6193      0.00000
    329       4.1606      0.00000
    330       4.1608      0.00000
 k-point     3 :       0.3333    0.0000    0.0000
  band No.  band energies     occupation
    323       1.1355      1.00000
    324       1.1405      1.00000
    325       1.1934      1.00000
    326       1.2091      1.00000
    327       3.5854      0.00000
    328       3.5915      0.00000
    329       4.1501      0.00000
    330       4.1631      0.00000
```

The gap goes from 3.6215 − 1.1613 = 2.460 eV to 3.5854 − 1.2759 = 2.309 eV, a change of -0.151 eV. Added to HSE06's gap, that gives 2.73 eV. The spectrum below leaves the coupling out.

#### Which transitions are allowed

A transition's oscillator strength along an axis is f = ΔE |r|² / (ħ²/2m), with r the dipole between its two states, read from VASP's file WAVEDER. It is added up over degenerate levels, for one spin. ħ²/2m is 3.810 eV Å². Here and below, physical constants are CODATA's. V1 is the highest filled band and C1 the lowest empty one. Here a transition counts as allowed if f reaches 0.05 along some axis, as forbidden if it stays under 0.001, and as weak in between. These are the lowest at the points of the further run, among those from at most the 11 highest filled bands to at most the 7 lowest empty ones, with r²SCAN+rVV10's own energies.

At (0.375, 0.375, 0.167):

| ΔE (eV) | From | To | r² along x, y, z (Å²) | f along x | f along y | f along z | Kind |
| --- | --- | --- | --- | --- | --- | --- | --- |
| 2.491 | V1 (I p 70%, Hg s 10% and Tl s 10%) | C1 (Hg s 43% and I p 33%) | 0.0169, 1.2716, 0.0401 | 0.0111 | 0.8312 | 0.0262 | allowed |
| 2.627 | V2 (I p 87%) | C1 (Hg s 43% and I p 33%) | 0.0005, 0.0825, 0.0027 | 0.0004 | 0.0569 | 0.0019 | allowed |
| 2.714 | V3 (I p 94%) | C1 (Hg s 43% and I p 33%) | 0.0411, 0.0412, 0.0144 | 0.0293 | 0.0293 | 0.0102 | weak |
| 2.739 | V4 (I p 77% and Tl s 17%) | C1 (Hg s 43% and I p 33%) | 0.0141, 0.3554, 0.0174 | 0.0101 | 0.2555 | 0.0125 | allowed |
| 2.786 | V5 (I p 77% and Tl s 18%) | C1 (Hg s 43% and I p 33%) | 0.0083, 0.3197, 0.0475 | 0.0061 | 0.2338 | 0.0347 | allowed |
| 2.870 | V6 (I p 93%) | C1 (Hg s 43% and I p 33%) | 0.1049, 0.0027, 0.0349 | 0.0790 | 0.0020 | 0.0263 | allowed |
| 2.891 | V7 (I p 93%) | C1 (Hg s 43% and I p 33%) | 0.0133, 0.0241, 0.0784 | 0.0101 | 0.0183 | 0.0595 | allowed |
| 2.916 | V8 (I p 92%) | C1 (Hg s 43% and I p 33%) | 0.0686, 0.0492, 0.0337 | 0.0525 | 0.0377 | 0.0258 | allowed |
| 2.935 | V9 (I p 85% and Tl s 11%) | C1 (Hg s 43% and I p 33%) | 0.0071, 0.1366, 0.0340 | 0.0055 | 0.1052 | 0.0262 | allowed |
| 2.941 | V10 (I p 96%) | C1 (Hg s 43% and I p 33%) | 0.0225, 0.0111, 0.0186 | 0.0174 | 0.0085 | 0.0144 | weak |
| 2.980 | V11 (I p 93%) | C1 (Hg s 43% and I p 33%) | 0.0408, 0.0782, 0.0025 | 0.0319 | 0.0612 | 0.0019 | allowed |
| 3.259 | V1 (I p 70%, Hg s 10% and Tl s 10%) | C2 (Tl p 50% and I p 20%) | 0.1074, 0.0121, 0.1085 | 0.0919 | 0.0104 | 0.0929 | allowed |

At (0.333, 0.333, 0):

| ΔE (eV) | From | To | r² along x, y, z (Å²) | f along x | f along y | f along z | Kind |
| --- | --- | --- | --- | --- | --- | --- | --- |
| 2.451 | V1 (I p 70%, Hg s 10% and Tl s 10%) | C1 (Hg s 44% and I p 32%) | 0.0000, 1.5629, 0.0000 | 0.0000 | 1.0056 | 0.0000 | allowed |
| 2.598 | V2 (I p 88%) | C1 (Hg s 44% and I p 32%) | 0.0000, 0.1347, 0.0000 | 0.0000 | 0.0919 | 0.0000 | allowed |
| 2.677 | V3 (I p 96%) | C1 (Hg s 44% and I p 32%) | 0.0681, 0.0000, 0.0298 | 0.0478 | 0.0000 | 0.0209 | weak |
| 2.740 | V4 (I p 71% and Tl s 20%) | C1 (Hg s 44% and I p 32%) | 0.0000, 0.7885, 0.0000 | 0.0000 | 0.5671 | 0.0000 | allowed |
| 2.762 | V5 (I p 83% and Tl s 13%) | C1 (Hg s 44% and I p 32%) | 0.0261, 0.0000, 0.0077 | 0.0190 | 0.0000 | 0.0056 | weak |
| 2.808 | V6 (I p 96%) | C1 (Hg s 44% and I p 32%) | 0.0729, 0.0000, 0.0803 | 0.0537 | 0.0000 | 0.0592 | allowed |
| 2.861 | V7 (I p 91%) | C1 (Hg s 44% and I p 32%) | 0.1268, 0.0000, 0.1393 | 0.0952 | 0.0000 | 0.1046 | allowed |
| 2.872 | V8 (I p 80% and Tl s 17%) | C1 (Hg s 44% and I p 32%) | 0.0000, 0.0302, 0.0000 | 0.0000 | 0.0227 | 0.0000 | weak |
| 2.893 | V9 (I p 90%) | C1 (Hg s 44% and I p 32%) | 0.0000, 0.0082, 0.0000 | 0.0000 | 0.0062 | 0.0000 | weak |
| 2.923 | V10 (I p 95%) | C1 (Hg s 44% and I p 32%) | 0.1901, 0.0000, 0.0506 | 0.1458 | 0.0000 | 0.0388 | allowed |
| 2.940 | V11 (I p 94%) | C1 (Hg s 44% and I p 32%) | 0.0000, 0.0035, 0.0000 | 0.0000 | 0.0027 | 0.0000 | weak |
| 3.193 | V1 (I p 70%, Hg s 10% and Tl s 10%) | C2 (Tl p 56%, I p 17% and I s 10%) | 0.0954, 0.0000, 0.0916 | 0.0800 | 0.0000 | 0.0768 | allowed |

At (0.333, 0, 0):

| ΔE (eV) | From | To | r² along x, y, z (Å²) | f along x | f along y | f along z | Kind |
| --- | --- | --- | --- | --- | --- | --- | --- |
| 2.520 | V1 (I p 69% and Hg s 11%) | C1 (Hg s 45% and I p 31%) | 0.0000, 2.7779, 0.0000 | 0.0000 | 1.8374 | 0.0000 | allowed |
| 2.621 | V2 (I p 83%) | C1 (Hg s 45% and I p 31%) | 0.0000, 0.8014, 0.0000 | 0.0000 | 0.5513 | 0.0000 | allowed |
| 2.663 | V3 (I p 81% and Tl s 15%) | C1 (Hg s 45% and I p 31%) | 0.0000, 0.1145, 0.0000 | 0.0000 | 0.0800 | 0.0000 | allowed |
| 2.686 | V4 (I p 89%) | C1 (Hg s 45% and I p 31%) | 0.0351, 0.0000, 0.0768 | 0.0248 | 0.0000 | 0.0541 | allowed |
| 2.727 | V5 (I p 93%) | C1 (Hg s 45% and I p 31%) | 0.0175, 0.0000, 0.0132 | 0.0125 | 0.0000 | 0.0095 | weak |
| 2.791 | V6 (I p 92%) | C1 (Hg s 45% and I p 31%) | 0.2596, 0.0000, 0.0512 | 0.1902 | 0.0000 | 0.0375 | allowed |
| 2.848 | V7 (I p 85% and Tl s 11%) | C1 (Hg s 45% and I p 31%) | 0.0000, 0.0214, 0.0000 | 0.0000 | 0.0160 | 0.0000 | weak |
| 2.862 | V8 (I p 93%) | C1 (Hg s 45% and I p 31%) | 0.0401, 0.0000, 0.3439 | 0.0301 | 0.0000 | 0.2584 | allowed |
| 2.919 | V9 (I p 92%) | C1 (Hg s 45% and I p 31%) | 0.0000, 0.0070, 0.0000 | 0.0000 | 0.0054 | 0.0000 | weak |
| 2.943 | V10 (I p 89%) | C1 (Hg s 45% and I p 31%) | 0.0006, 0.0000, 0.1288 | 0.0005 | 0.0000 | 0.0995 | allowed |
| 3.003 | V11 (I p 90%) | C1 (Hg s 45% and I p 31%) | 0.0184, 0.0000, 0.4586 | 0.0145 | 0.0000 | 0.3615 | allowed |
| 3.273 | V1 (I p 69% and Hg s 11%) | C2 (Tl p 61%, I p 15% and I s 10%) | 0.2476, 0.0000, 0.0855 | 0.2127 | 0.0000 | 0.0734 | allowed |

At Γ:

| ΔE (eV) | From | To | r² along x, y, z (Å²) | f along x | f along y | f along z | Kind |
| --- | --- | --- | --- | --- | --- | --- | --- |
| 2.515 | V1 (I p 67% and Hg s 11%) | C1 (Hg s 46% and I p 30%) | 0.0000, 4.1366, 0.0000 | 0.0000 | 2.7310 | 0.0000 | allowed |
| 2.665 | V2 (I p 82% and Tl s 15%) | C1 (Hg s 46% and I p 30%) | 0.0091, 0.0000, 0.0192 | 0.0064 | 0.0000 | 0.0135 | weak |
| 2.704 | V3 (I p 85% and Tl s 12%) | C1 (Hg s 46% and I p 30%) | 0.0000, 0.0031, 0.0000 | 0.0000 | 0.0022 | 0.0000 | weak |
| 2.715 | V4 (I p 92%) | C1 (Hg s 46% and I p 30%) | 0.0040, 0.0000, 0.0000 | 0.0029 | 0.0000 | 0.0000 | weak |
| 2.781 | V5 (I p 80% and Tl s 13%) | C1 (Hg s 46% and I p 30%) | 0.0000, 0.4190, 0.0000 | 0.0000 | 0.3059 | 0.0000 | allowed |
| 2.870 | V6 (I p 87%) | C1 (Hg s 46% and I p 30%) | 0.1155, 0.0000, 0.1852 | 0.0870 | 0.0000 | 0.1395 | allowed |
| 2.919 | V7 (I p 96%) | C1 (Hg s 46% and I p 30%) | 0.0000, 0.0110, 0.0000 | 0.0000 | 0.0085 | 0.0000 | weak |
| 2.961 | V8 (I p 89%) | C1 (Hg s 46% and I p 30%) | 0.0000, 0.0048, 0.0000 | 0.0000 | 0.0037 | 0.0000 | weak |
| 2.966 | V9 (I p 96%) | C1 (Hg s 46% and I p 30%) | 0.0079, 0.0000, 0.0017 | 0.0062 | 0.0000 | 0.0014 | weak |
| 2.975 | V10 (I p 96%) | C1 (Hg s 46% and I p 30%) | 0.3731, 0.0000, 0.3903 | 0.2914 | 0.0000 | 0.3048 | allowed |
| 3.002 | V11 (I p 91%) | C1 (Hg s 46% and I p 30%) | 0.1794, 0.0000, 0.1675 | 0.1414 | 0.0000 | 0.1320 | allowed |
| 3.240 | V1 (I p 67% and Hg s 11%) | C2 (Tl p 62% and I p 14%) | 0.0344, 0.0000, 0.0545 | 0.0293 | 0.0000 | 0.0464 | weak |

The lowest transition, at (0.333, 0.333, 0), goes from I p 70%, Hg s 10% and Tl s 10% to Hg s 44% and I p 32%. It is allowed, with f = 1.006 along y.

#### The spectrum

These are rows of VASP's imaginary part, every 0.1 eV and then every 0.5, on the 4×4×3 mesh, from just under the gap, before any shift.

```
  frequency dependent IMAGINARY DIELECTRIC FUNCTION (independent particle, no local field effects) density-density
     E(ev)      X         Y         Z
    2.200000    0.000001    0.000117    0.000003
    2.300000    0.000193    0.017858    0.000452
    2.400000    0.004384    0.527700    0.009668
    2.500000    0.024116    3.649929    0.044117
    2.600000    0.059896    6.204746    0.075046
    2.700000    0.165853    3.994510    0.161051
    2.800000    0.408762    2.541599    0.380663
    2.900000    0.791584    1.638794    0.797494
    3.000000    0.978676    1.615274    1.096686
    3.100000    0.993290    1.672576    1.102813
    3.200000    1.017537    1.409167    1.091415
    3.300000    1.249437    1.498602    1.310978
    3.400000    1.399265    2.152749    1.504943
    3.500000    1.517942    3.003684    2.018944
    3.600000    1.861858    3.006011    2.545187
    3.700000    2.051397    2.737923    2.775823
    3.800000    2.498710    2.578209    2.945248
    3.900000    3.219613    3.036063    3.424672
    4.000000    3.556729    3.681056    3.818272
    4.100000    3.797452    4.001771    4.270754
    4.200000    4.569262    4.659934    5.021789
    4.300000    5.905127    5.192298    6.281341
    4.400000    6.628649    5.747310    6.889222
    4.500000    7.429470    6.663015    7.708832
    4.600000    8.326482    7.151820    8.426115
    4.700000    8.898343    7.277875    8.662869
    4.800000    9.093982    7.548184    8.410729
    4.900000    8.884555    8.427232    8.163569
    5.000000    8.589580    8.775204    8.055085
    5.100000    8.259172    8.526657    7.647328
    5.200000    7.826794    8.050006    7.295566
    5.300000    7.175618    7.556121    6.824613
    5.400000    6.382347    7.129117    6.193126
    5.500000    5.806648    6.998058    5.674199
    5.600000    5.827312    6.584571    5.547616
    5.700000    5.949887    6.032952    5.554493
    5.800000    5.840912    5.444733    5.318227
    5.900000    5.653713    5.078982    5.110256
    6.000000    5.251453    4.852594    4.957040
    6.100000    4.791238    4.464989    4.848541
    6.200000    4.509303    4.369114    4.665578
    6.300000    4.547968    4.323168    4.408401
    6.400000    4.539618    4.243481    4.355343
    6.500000    4.310619    4.157956    4.425663
    6.600000    4.415012    4.104948    4.398624
    6.700000    4.548384    4.193619    4.371049
    6.800000    4.643445    4.155162    4.295130
    6.900000    4.647013    3.982468    4.302611
    7.000000    4.611085    3.906124    4.537098
    7.100000    4.580333    3.987487    4.797277
    7.200000    4.619673    3.959643    4.862518
    7.300000    4.570389    3.795381    4.751183
    7.400000    4.517427    3.811487    4.552922
    7.500000    4.373604    3.822079    4.274720
    7.600000    4.206887    3.834051    4.149896
    7.700000    4.096215    3.979985    4.181624
    7.800000    4.053346    4.282221    4.233554
    7.900000    3.977470    4.574109    4.139240
    8.000000    3.894290    4.550935    4.095609
    8.100000    3.884306    4.343273    3.986701
    8.200000    3.891986    4.117285    3.804089
    8.300000    3.846077    4.094069    3.794285
    8.400000    3.839669    4.038049    3.910290
    8.500000    3.871881    3.763252    3.976145
    8.600000    3.747950    3.578278    3.888717
    8.700000    3.686536    3.517901    3.839824
    8.800000    3.715875    3.463098    3.854894
    8.900000    3.723294    3.478897    3.838304
    9.000000    3.595385    3.522967    3.578667
    9.100000    3.442760    3.556514    3.484228
    9.200000    3.385773    3.472899    3.361384
    9.300000    3.330726    3.257573    3.165615
    9.400000    3.182836    3.073230    3.067109
    9.500000    2.987818    2.896326    2.940163
    9.600000    2.773978    2.755099    2.794950
    9.700000    2.574779    2.738796    2.649368
    9.800000    2.401168    2.623884    2.542487
    9.900000    2.319433    2.482735    2.466237
   10.000000    2.268139    2.346606    2.332025
   10.100000    2.259577    2.250490    2.241763
   10.200000    2.182300    2.158232    2.212704
   10.300000    2.033952    2.071572    2.067084
   10.400000    1.926634    1.969996    1.958081
   10.500000    1.871857    1.874667    1.856255
   10.600000    1.829570    1.800076    1.793152
   10.700000    1.750347    1.719966    1.665254
   10.800000    1.672387    1.663105    1.591608
   10.900000    1.588465    1.577665    1.524141
   11.000000    1.538052    1.532516    1.454829
   11.100000    1.499753    1.548465    1.389556
   11.200000    1.451775    1.458114    1.369438
   11.300000    1.393938    1.393450    1.342649
   11.400000    1.365236    1.380817    1.357928
   11.500000    1.357361    1.369908    1.339161
   11.600000    1.325609    1.347215    1.327469
   11.700000    1.254834    1.297059    1.315853
   11.800000    1.222745    1.261071    1.284093
   11.900000    1.196000    1.210156    1.202957
   12.000000    1.168747    1.175023    1.170291
   12.100000    1.149560    1.144541    1.150589
   12.200000    1.109182    1.108539    1.127028
   12.300000    1.083030    1.069130    1.127155
   12.400000    1.066318    1.043969    1.089118
   12.500000    1.029006    1.034283    1.055711
   13.000000    0.915272    0.909196    0.953225
   13.500000    0.834458    0.874837    0.816731
   14.000000    0.900602    0.941973    0.895159
   14.500000    1.087673    1.037285    1.069373
   15.000000    0.943421    0.887042    0.897193
   15.500000    0.734594    0.739378    0.731698
   16.000000    0.604599    0.606918    0.624253
   16.500000    0.592643    0.594753    0.620764
   17.000000    0.542852    0.553053    0.576540
   17.500000    0.592996    0.584604    0.571129
   18.000000    0.516879    0.494868    0.492401
   18.500000    0.449816    0.496030    0.443391
   19.000000    0.400397    0.410343    0.410359
   19.500000    0.384122    0.378945    0.376949
   20.000000    0.348821    0.348554    0.355934
   20.500000    0.320352    0.301472    0.326472
   21.000000    0.285148    0.294218    0.297458
   21.500000    0.259702    0.259790    0.266956
   22.000000    0.241407    0.243079    0.246106
   22.500000    0.250343    0.258008    0.248649
   23.000000    0.227791    0.238182    0.226857
   23.500000    0.207660    0.220163    0.216598
   24.000000    0.207892    0.204871    0.203588
   24.500000    0.198828    0.192595    0.192109
```

Every transition under 30 eV was moved up by the 0.458 eV that brings the gap to HSE06's, with its dipole kept, and ε₁ was found again. That takes the mean static permittivity from 5.05 to 4.74, with principal values from 4.56 to 4.97.

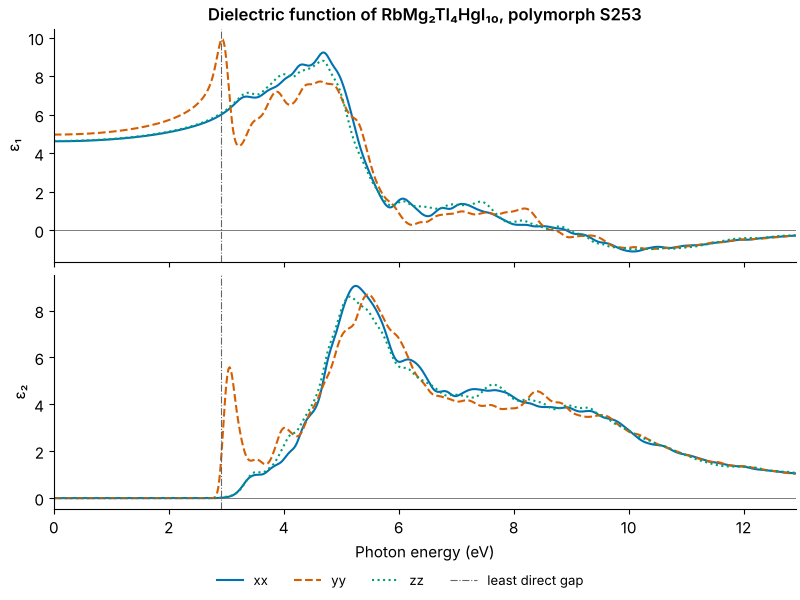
The real (top) and imaginary (bottom) diagonal parts of the dielectric tensor from independent transitions in r²SCAN+rVV10, moved up by 0.46 eV to HSE06's gap, smoothed by 0.05 eV.

The table gives the tensor that results, in the axes above, each value as a mean over 0.02 eV. The complex index is n + ik = √ε, the absorption coefficient is α = 4πk/λ, and the reflectance face on is |(√ε − 1)/(√ε + 1)|². In the table n, k and α are those of the mean of the tensor's diagonal, and R is the mean over its three principal polarisations.

| Energy (eV) | ε₁ xx | ε₁ yy | ε₁ zz | ε₁ xz | ε₂ xx | ε₂ yy | ε₂ zz | ε₂ xz | n | k | α (1/µm) | R (%) |
| --- | --- | --- | --- | --- | --- | --- | --- | --- | --- | --- | --- | --- |
| 0.0 | 4.62 | 4.97 | 4.64 | 0.07 | 0.00 | 0.00 | 0.00 | 0.00 | 2.178 | 0.000 | 0.00 | 13.7 |
| 0.5 | 4.65 | 5.00 | 4.66 | 0.07 | 0.00 | 0.00 | 0.00 | 0.00 | 2.184 | 0.000 | 0.00 | 13.8 |
| 1.0 | 4.72 | 5.12 | 4.74 | 0.07 | 0.00 | 0.00 | 0.00 | 0.00 | 2.205 | 0.000 | 0.00 | 14.1 |
| 1.5 | 4.87 | 5.33 | 4.89 | 0.08 | 0.00 | 0.00 | 0.00 | 0.00 | 2.242 | 0.000 | 0.00 | 14.7 |
| 2.0 | 5.09 | 5.72 | 5.12 | 0.10 | 0.00 | 0.00 | 0.00 | 0.00 | 2.305 | 0.000 | 0.00 | 15.6 |
| 2.1 | 5.15 | 5.83 | 5.18 | 0.10 | 0.00 | 0.00 | 0.00 | 0.00 | 2.322 | 0.000 | 0.00 | 15.8 |
| 2.2 | 5.22 | 5.97 | 5.25 | 0.11 | 0.00 | 0.00 | 0.00 | 0.00 | 2.341 | 0.000 | 0.00 | 16.1 |
| 2.3 | 5.29 | 6.12 | 5.33 | 0.11 | 0.00 | 0.00 | 0.00 | 0.00 | 2.362 | 0.000 | 0.00 | 16.4 |
| 2.4 | 5.37 | 6.32 | 5.41 | 0.12 | 0.00 | 0.00 | 0.00 | 0.00 | 2.387 | 0.000 | 0.00 | 16.7 |
| 2.5 | 5.46 | 6.56 | 5.50 | 0.13 | 0.00 | 0.00 | 0.00 | 0.00 | 2.417 | 0.000 | 0.00 | 17.1 |
| 2.6 | 5.56 | 6.88 | 5.61 | 0.14 | 0.00 | 0.00 | 0.00 | 0.00 | 2.453 | 0.000 | 0.00 | 17.6 |
| 2.7 | 5.68 | 7.37 | 5.73 | 0.15 | 0.00 | 0.00 | 0.00 | 0.00 | 2.502 | 0.000 | 0.00 | 18.3 |
| 2.8 | 5.81 | 8.29 | 5.88 | 0.16 | 0.00 | 0.00 | 0.00 | 0.00 | 2.581 | 0.000 | 0.00 | 19.3 |
| 2.9 | 5.98 | 10.09 | 6.06 | 0.18 | 0.00 | 0.00 | 0.00 | 0.00 | 2.716 | 0.000 | 0.00 | 20.9 |
| 3.0 | 6.18 | 9.42 | 6.24 | 0.19 | 0.04 | 5.41 | 0.06 | 0.01 | 2.719 | 0.338 | 10.27 | 22.2 |
| 3.1 | 6.43 | 5.15 | 6.49 | 0.22 | 0.09 | 5.50 | 0.10 | 0.00 | 2.483 | 0.382 | 11.99 | 21.2 |
| 3.2 | 6.72 | 4.30 | 6.80 | 0.26 | 0.25 | 3.30 | 0.24 | 0.02 | 2.451 | 0.258 | 8.36 | 19.4 |
| 3.3 | 6.95 | 4.53 | 7.09 | 0.28 | 0.57 | 2.05 | 0.52 | 0.04 | 2.497 | 0.210 | 7.03 | 18.9 |
| 3.4 | 6.93 | 5.33 | 7.16 | 0.30 | 0.90 | 1.53 | 0.95 | 0.04 | 2.553 | 0.220 | 7.59 | 19.4 |
| 3.5 | 6.88 | 5.75 | 7.04 | 0.46 | 1.00 | 1.68 | 1.14 | 0.01 | 2.572 | 0.248 | 8.79 | 19.8 |
| 3.6 | 6.96 | 5.85 | 7.07 | 0.61 | 0.98 | 1.57 | 1.07 | 0.24 | 2.585 | 0.234 | 8.52 | 19.9 |
| 3.7 | 7.23 | 6.37 | 7.41 | 0.53 | 1.10 | 1.38 | 1.17 | 0.52 | 2.656 | 0.228 | 8.57 | 20.8 |
| 3.8 | 7.37 | 7.05 | 7.64 | 0.31 | 1.33 | 1.75 | 1.37 | 0.55 | 2.725 | 0.272 | 10.47 | 21.9 |
| 3.9 | 7.51 | 7.28 | 8.00 | 0.36 | 1.44 | 2.55 | 1.74 | 0.60 | 2.777 | 0.344 | 13.61 | 22.9 |
| 4.0 | 7.83 | 6.76 | 8.12 | 0.22 | 1.62 | 3.10 | 2.21 | 0.76 | 2.782 | 0.415 | 16.83 | 23.3 |
| 4.1 | 7.99 | 6.46 | 8.02 | 0.02 | 2.00 | 2.85 | 2.75 | 0.84 | 2.775 | 0.456 | 18.96 | 23.3 |
| 4.2 | 8.30 | 6.66 | 7.97 | -0.12 | 2.13 | 2.63 | 2.72 | 0.76 | 2.800 | 0.445 | 18.96 | 23.6 |
| 4.3 | 8.67 | 7.25 | 8.30 | -0.24 | 2.83 | 2.68 | 3.17 | 0.92 | 2.886 | 0.501 | 21.84 | 24.9 |
| 4.4 | 8.54 | 7.63 | 8.34 | -0.67 | 3.38 | 3.37 | 3.57 | 0.76 | 2.918 | 0.590 | 26.29 | 25.8 |
| 4.5 | 8.57 | 7.55 | 8.47 | -0.68 | 3.63 | 3.81 | 4.00 | 0.39 | 2.936 | 0.650 | 29.63 | 26.2 |
| 4.6 | 8.99 | 7.75 | 8.70 | -0.59 | 4.03 | 4.24 | 4.54 | 0.29 | 2.997 | 0.712 | 33.20 | 27.3 |
| 4.7 | 9.35 | 7.68 | 8.90 | -0.53 | 5.14 | 4.92 | 5.54 | 0.30 | 3.060 | 0.849 | 40.46 | 28.9 |
| 4.8 | 8.83 | 7.58 | 8.27 | -0.77 | 6.29 | 5.35 | 6.62 | 0.27 | 3.038 | 1.001 | 48.72 | 29.8 |
| 4.9 | 8.39 | 7.57 | 7.81 | -0.79 | 6.91 | 6.16 | 7.16 | -0.06 | 3.027 | 1.114 | 55.31 | 30.6 |
| 5.0 | 7.87 | 6.89 | 7.11 | -0.67 | 7.85 | 6.95 | 8.08 | -0.26 | 2.987 | 1.277 | 64.70 | 31.8 |
| 5.1 | 6.92 | 6.20 | 5.97 | -0.52 | 8.58 | 7.22 | 8.59 | -0.41 | 2.889 | 1.407 | 72.74 | 32.4 |
| 5.2 | 5.79 | 5.83 | 4.81 | -0.31 | 9.05 | 7.29 | 8.58 | -0.55 | 2.778 | 1.496 | 78.82 | 32.7 |
| 5.3 | 4.59 | 5.71 | 4.04 | 0.03 | 9.04 | 7.91 | 8.28 | -0.60 | 2.688 | 1.565 | 84.06 | 33.1 |
| 5.4 | 3.68 | 4.71 | 3.46 | 0.43 | 8.77 | 8.64 | 8.13 | -0.27 | 2.582 | 1.649 | 90.24 | 33.6 |
| 5.5 | 2.93 | 3.54 | 2.71 | 0.33 | 8.44 | 8.73 | 7.91 | 0.17 | 2.446 | 1.709 | 95.29 | 33.9 |
| 5.6 | 2.26 | 2.57 | 2.22 | 0.13 | 8.08 | 8.32 | 7.44 | 0.39 | 2.306 | 1.722 | 97.76 | 33.6 |
| 5.7 | 1.65 | 1.96 | 1.79 | -0.17 | 7.58 | 7.87 | 7.14 | 0.47 | 2.184 | 1.724 | 99.59 | 33.3 |
| 5.8 | 1.19 | 1.55 | 1.35 | -0.47 | 6.88 | 7.33 | 6.58 | 0.35 | 2.053 | 1.689 | 99.26 | 32.5 |
| 5.9 | 1.19 | 1.37 | 1.24 | -0.55 | 6.08 | 7.07 | 5.97 | 0.05 | 1.971 | 1.617 | 96.69 | 31.1 |
| 6.0 | 1.59 | 0.90 | 1.46 | -0.47 | 5.76 | 6.87 | 5.56 | -0.08 | 1.939 | 1.563 | 95.07 | 30.0 |
| 6.1 | 1.68 | 0.49 | 1.54 | -0.38 | 5.89 | 6.37 | 5.57 | -0.20 | 1.911 | 1.555 | 96.17 | 29.9 |
| 6.2 | 1.41 | 0.25 | 1.33 | -0.27 | 5.93 | 5.80 | 5.49 | -0.13 | 1.847 | 1.554 | 97.63 | 29.9 |
| 6.3 | 1.13 | 0.34 | 1.24 | -0.38 | 5.77 | 5.24 | 5.19 | -0.13 | 1.786 | 1.512 | 96.54 | 29.1 |
| 6.4 | 0.84 | 0.45 | 1.25 | -0.40 | 5.49 | 5.01 | 5.05 | -0.28 | 1.746 | 1.484 | 96.29 | 28.5 |
| 6.5 | 0.70 | 0.41 | 1.21 | -0.27 | 5.08 | 4.68 | 4.91 | -0.46 | 1.691 | 1.444 | 95.15 | 27.6 |
| 6.6 | 0.82 | 0.65 | 1.14 | -0.01 | 4.62 | 4.38 | 4.78 | -0.42 | 1.666 | 1.379 | 92.22 | 26.0 |
| 6.7 | 1.13 | 0.80 | 1.10 | 0.06 | 4.51 | 4.36 | 4.56 | -0.27 | 1.673 | 1.338 | 90.87 | 25.1 |
| 6.8 | 1.18 | 0.83 | 1.24 | 0.06 | 4.60 | 4.29 | 4.36 | -0.13 | 1.677 | 1.317 | 90.74 | 24.7 |
| 6.9 | 1.07 | 0.85 | 1.37 | -0.09 | 4.45 | 4.23 | 4.40 | -0.04 | 1.672 | 1.303 | 91.15 | 24.4 |
| 7.0 | 1.29 | 0.90 | 1.32 | -0.21 | 4.31 | 4.10 | 4.42 | -0.17 | 1.675 | 1.277 | 90.60 | 23.8 |
| 7.1 | 1.39 | 1.01 | 1.31 | -0.16 | 4.47 | 4.14 | 4.38 | -0.26 | 1.693 | 1.278 | 91.99 | 23.8 |
| 7.2 | 1.33 | 0.92 | 1.30 | -0.14 | 4.60 | 4.19 | 4.34 | -0.34 | 1.690 | 1.294 | 94.40 | 24.1 |
| 7.3 | 1.18 | 0.81 | 1.36 | -0.01 | 4.66 | 4.10 | 4.27 | -0.42 | 1.674 | 1.297 | 95.99 | 24.2 |
| 7.4 | 1.05 | 0.84 | 1.51 | 0.13 | 4.64 | 3.93 | 4.39 | -0.34 | 1.673 | 1.291 | 96.82 | 24.1 |
| 7.5 | 0.94 | 0.94 | 1.45 | 0.12 | 4.59 | 3.94 | 4.67 | -0.28 | 1.680 | 1.309 | 99.49 | 24.4 |
| 7.6 | 0.91 | 0.89 | 1.17 | 0.16 | 4.58 | 3.99 | 4.84 | -0.30 | 1.669 | 1.340 | 103.22 | 25.1 |
| 7.7 | 0.73 | 0.79 | 0.83 | 0.28 | 4.61 | 3.89 | 4.83 | -0.25 | 1.627 | 1.366 | 106.59 | 25.7 |
| 7.8 | 0.60 | 0.90 | 0.57 | 0.28 | 4.55 | 3.78 | 4.69 | -0.10 | 1.593 | 1.361 | 107.59 | 25.6 |
| 7.9 | 0.42 | 0.95 | 0.39 | 0.21 | 4.47 | 3.83 | 4.42 | -0.09 | 1.560 | 1.359 | 108.81 | 25.7 |
| 8.0 | 0.30 | 0.98 | 0.42 | 0.26 | 4.30 | 3.82 | 4.22 | -0.08 | 1.536 | 1.339 | 108.57 | 25.3 |
| 8.1 | 0.28 | 1.09 | 0.51 | 0.29 | 4.14 | 3.88 | 4.13 | -0.02 | 1.537 | 1.318 | 108.20 | 24.9 |
| 8.2 | 0.30 | 1.16 | 0.50 | 0.32 | 4.07 | 4.09 | 4.22 | 0.12 | 1.555 | 1.328 | 110.37 | 25.2 |
| 8.3 | 0.23 | 1.02 | 0.34 | 0.12 | 4.05 | 4.43 | 4.21 | 0.27 | 1.548 | 1.366 | 114.92 | 26.1 |
| 8.4 | 0.19 | 0.61 | 0.26 | -0.04 | 3.92 | 4.59 | 4.11 | 0.12 | 1.513 | 1.391 | 118.43 | 26.7 |
| 8.5 | 0.22 | 0.24 | 0.16 | 0.00 | 3.88 | 4.47 | 4.08 | 0.06 | 1.476 | 1.404 | 120.99 | 27.1 |
| 8.6 | 0.20 | 0.02 | 0.05 | -0.01 | 3.89 | 4.24 | 3.90 | 0.07 | 1.432 | 1.400 | 122.03 | 27.2 |
| 8.7 | 0.12 | 0.02 | 0.15 | -0.07 | 3.87 | 4.08 | 3.77 | 0.01 | 1.415 | 1.380 | 121.69 | 26.8 |
| 8.8 | 0.10 | -0.09 | 0.22 | -0.02 | 3.82 | 4.10 | 3.83 | -0.08 | 1.413 | 1.386 | 123.61 | 27.0 |
| 8.9 | 0.04 | -0.34 | 0.13 | 0.04 | 3.88 | 3.95 | 3.97 | -0.06 | 1.392 | 1.412 | 127.33 | 27.9 |
| 9.0 | -0.15 | -0.37 | -0.07 | 0.04 | 3.85 | 3.66 | 3.94 | -0.08 | 1.347 | 1.417 | 129.30 | 28.4 |
| 9.1 | -0.20 | -0.31 | -0.16 | 0.12 | 3.70 | 3.55 | 3.86 | -0.06 | 1.321 | 1.403 | 129.37 | 28.2 |
| 9.2 | -0.20 | -0.29 | -0.23 | 0.12 | 3.69 | 3.49 | 3.83 | 0.01 | 1.311 | 1.400 | 130.51 | 28.2 |
| 9.3 | -0.30 | -0.26 | -0.39 | 0.10 | 3.73 | 3.45 | 3.88 | 0.04 | 1.301 | 1.418 | 133.66 | 28.8 |
| 9.4 | -0.51 | -0.28 | -0.66 | 0.08 | 3.68 | 3.50 | 3.73 | 0.04 | 1.262 | 1.440 | 137.23 | 29.8 |
| 9.5 | -0.63 | -0.38 | -0.68 | 0.08 | 3.51 | 3.54 | 3.51 | 0.05 | 1.225 | 1.437 | 138.36 | 30.2 |
| 9.6 | -0.65 | -0.58 | -0.76 | 0.06 | 3.41 | 3.53 | 3.47 | 0.04 | 1.197 | 1.449 | 140.98 | 30.9 |
| 9.7 | -0.73 | -0.80 | -0.89 | 0.09 | 3.37 | 3.40 | 3.26 | 0.07 | 1.148 | 1.457 | 143.28 | 31.9 |
| 9.8 | -0.89 | -0.88 | -0.88 | 0.03 | 3.28 | 3.15 | 3.13 | 0.11 | 1.100 | 1.448 | 143.80 | 32.4 |
| 9.9 | -1.02 | -0.91 | -0.93 | 0.01 | 3.10 | 3.03 | 3.01 | 0.07 | 1.059 | 1.439 | 144.40 | 32.9 |
| 10.0 | -1.09 | -0.92 | -0.97 | 0.01 | 2.90 | 2.82 | 2.89 | 0.09 | 1.011 | 1.419 | 143.86 | 33.2 |
| 10.1 | -1.11 | -0.85 | -1.00 | -0.03 | 2.69 | 2.75 | 2.73 | 0.06 | 0.978 | 1.394 | 142.71 | 33.2 |
| 10.2 | -1.06 | -0.92 | -0.97 | 0.02 | 2.49 | 2.70 | 2.59 | 0.03 | 0.946 | 1.370 | 141.67 | 33.2 |
| 10.3 | -0.96 | -0.96 | -0.95 | 0.04 | 2.36 | 2.56 | 2.52 | 0.08 | 0.923 | 1.344 | 140.29 | 33.0 |
| 10.4 | -0.89 | -0.97 | -0.98 | 0.00 | 2.30 | 2.43 | 2.42 | 0.12 | 0.899 | 1.326 | 139.74 | 33.0 |
| 10.5 | -0.84 | -0.94 | -0.95 | -0.07 | 2.27 | 2.30 | 2.28 | 0.13 | 0.878 | 1.298 | 138.14 | 32.6 |
| 10.6 | -0.88 | -0.93 | -0.91 | -0.12 | 2.24 | 2.22 | 2.23 | 0.08 | 0.866 | 1.287 | 138.27 | 32.5 |
| 10.7 | -0.93 | -0.91 | -0.96 | -0.14 | 2.12 | 2.11 | 2.16 | 0.01 | 0.834 | 1.277 | 138.49 | 33.2 |
| 10.8 | -0.89 | -0.89 | -0.95 | -0.09 | 1.98 | 2.04 | 2.01 | -0.06 | 0.805 | 1.249 | 136.69 | 33.2 |
| 10.9 | -0.83 | -0.88 | -0.92 | -0.03 | 1.90 | 1.93 | 1.92 | -0.04 | 0.784 | 1.221 | 134.91 | 32.9 |
| 11.0 | -0.79 | -0.84 | -0.88 | -0.05 | 1.86 | 1.85 | 1.83 | -0.03 | 0.772 | 1.196 | 133.34 | 32.5 |
| 11.1 | -0.79 | -0.80 | -0.88 | -0.01 | 1.80 | 1.76 | 1.74 | -0.04 | 0.750 | 1.177 | 132.46 | 32.6 |
| 11.2 | -0.77 | -0.76 | -0.81 | -0.02 | 1.72 | 1.70 | 1.63 | -0.01 | 0.732 | 1.148 | 130.31 | 32.2 |
| 11.3 | -0.74 | -0.73 | -0.76 | -0.03 | 1.64 | 1.63 | 1.57 | -0.02 | 0.718 | 1.124 | 128.70 | 31.9 |
| 11.4 | -0.69 | -0.67 | -0.71 | -0.03 | 1.56 | 1.54 | 1.49 | -0.03 | 0.703 | 1.089 | 125.82 | 31.2 |
| 11.5 | -0.64 | -0.60 | -0.65 | -0.02 | 1.53 | 1.55 | 1.43 | -0.04 | 0.706 | 1.063 | 123.90 | 30.1 |
| 11.6 | -0.62 | -0.63 | -0.57 | -0.01 | 1.48 | 1.52 | 1.38 | -0.05 | 0.697 | 1.046 | 122.96 | 29.8 |
| 11.7 | -0.59 | -0.59 | -0.52 | 0.02 | 1.43 | 1.42 | 1.36 | -0.05 | 0.687 | 1.019 | 120.87 | 29.2 |
| 11.8 | -0.54 | -0.53 | -0.45 | 0.02 | 1.38 | 1.39 | 1.34 | -0.03 | 0.691 | 0.991 | 118.58 | 28.1 |
| 11.9 | -0.49 | -0.48 | -0.43 | 0.02 | 1.35 | 1.37 | 1.35 | -0.03 | 0.696 | 0.977 | 117.81 | 27.3 |
| 12.0 | -0.48 | -0.47 | -0.41 | 0.03 | 1.35 | 1.37 | 1.33 | -0.04 | 0.697 | 0.969 | 117.87 | 27.0 |
| 12.1 | -0.49 | -0.48 | -0.40 | 0.06 | 1.30 | 1.32 | 1.32 | -0.03 | 0.684 | 0.961 | 117.81 | 27.2 |
| 12.2 | -0.45 | -0.45 | -0.40 | 0.07 | 1.24 | 1.28 | 1.31 | 0.02 | 0.676 | 0.943 | 116.65 | 26.9 |
| 12.3 | -0.41 | -0.44 | -0.42 | 0.04 | 1.21 | 1.24 | 1.25 | 0.03 | 0.665 | 0.929 | 115.85 | 26.9 |
| 12.4 | -0.38 | -0.41 | -0.37 | 0.04 | 1.19 | 1.19 | 1.18 | 0.03 | 0.656 | 0.904 | 113.64 | 26.3 |
| 12.5 | -0.35 | -0.38 | -0.33 | 0.02 | 1.16 | 1.17 | 1.16 | 0.06 | 0.657 | 0.886 | 112.30 | 25.6 |
| 12.6 | -0.34 | -0.35 | -0.31 | 0.00 | 1.14 | 1.13 | 1.14 | 0.05 | 0.651 | 0.871 | 111.22 | 25.3 |
| 12.7 | -0.31 | -0.33 | -0.27 | -0.01 | 1.09 | 1.09 | 1.13 | 0.04 | 0.649 | 0.852 | 109.61 | 24.6 |
| 12.8 | -0.28 | -0.29 | -0.28 | -0.01 | 1.08 | 1.06 | 1.12 | 0.04 | 0.647 | 0.838 | 108.78 | 24.2 |
| 12.9 | -0.27 | -0.24 | -0.27 | -0.02 | 1.05 | 1.04 | 1.07 | 0.03 | 0.641 | 0.820 | 107.20 | 23.8 |
| 13.0 | -0.25 | -0.22 | -0.25 | -0.02 | 1.01 | 1.03 | 1.04 | 0.03 | 0.640 | 0.804 | 105.98 | 23.3 |
| 13.5 | -0.10 | -0.11 | -0.09 | -0.05 | 0.91 | 0.90 | 0.95 | -0.02 | 0.642 | 0.716 | 98.01 | 20.0 |
| 14.0 | 0.08 | 0.12 | 0.05 | -0.01 | 0.84 | 0.91 | 0.82 | -0.01 | 0.687 | 0.624 | 88.57 | 15.1 |
| 14.5 | 0.20 | 0.07 | 0.18 | -0.02 | 0.91 | 0.93 | 0.90 | -0.04 | 0.733 | 0.620 | 91.16 | 13.5 |
| 15.0 | 0.12 | 0.08 | 0.13 | 0.02 | 1.10 | 1.04 | 1.09 | -0.03 | 0.772 | 0.698 | 106.06 | 14.9 |
| 15.5 | -0.04 | -0.03 | -0.04 | 0.01 | 0.94 | 0.89 | 0.90 | -0.01 | 0.660 | 0.688 | 108.08 | 18.2 |
| 16.0 | -0.05 | -0.01 | -0.04 | 0.02 | 0.72 | 0.73 | 0.71 | 0.00 | 0.585 | 0.615 | 99.70 | 19.0 |
| 16.5 | 0.10 | 0.13 | 0.13 | 0.03 | 0.60 | 0.61 | 0.63 | 0.00 | 0.611 | 0.502 | 83.89 | 14.2 |
| 17.0 | 0.13 | 0.12 | 0.11 | 0.00 | 0.58 | 0.58 | 0.60 | 0.03 | 0.599 | 0.490 | 84.34 | 14.3 |
| 17.5 | 0.19 | 0.22 | 0.19 | -0.05 | 0.53 | 0.55 | 0.57 | 0.02 | 0.627 | 0.438 | 77.62 | 11.7 |
| 18.0 | 0.26 | 0.23 | 0.26 | 0.00 | 0.60 | 0.59 | 0.58 | -0.04 | 0.670 | 0.443 | 80.85 | 10.2 |
| 18.5 | 0.22 | 0.22 | 0.23 | 0.00 | 0.51 | 0.49 | 0.49 | 0.02 | 0.621 | 0.403 | 75.48 | 11.0 |
| 19.0 | 0.25 | 0.24 | 0.25 | 0.00 | 0.45 | 0.49 | 0.44 | -0.02 | 0.619 | 0.372 | 71.63 | 10.3 |
| 19.5 | 0.27 | 0.26 | 0.26 | 0.01 | 0.40 | 0.41 | 0.40 | 0.01 | 0.610 | 0.331 | 65.36 | 9.7 |
| 20.0 | 0.30 | 0.30 | 0.30 | 0.01 | 0.39 | 0.38 | 0.38 | 0.02 | 0.625 | 0.305 | 61.82 | 8.6 |
| 20.5 | 0.31 | 0.30 | 0.32 | -0.01 | 0.34 | 0.34 | 0.35 | 0.01 | 0.622 | 0.276 | 57.38 | 8.1 |
| 21.0 | 0.35 | 0.34 | 0.34 | 0.00 | 0.32 | 0.30 | 0.32 | -0.01 | 0.636 | 0.245 | 52.11 | 7.0 |
| 21.5 | 0.39 | 0.39 | 0.39 | 0.00 | 0.28 | 0.29 | 0.30 | 0.00 | 0.663 | 0.220 | 47.97 | 5.8 |
| 22.0 | 0.41 | 0.42 | 0.41 | 0.00 | 0.26 | 0.26 | 0.27 | 0.00 | 0.671 | 0.194 | 43.28 | 5.1 |
| 22.5 | 0.46 | 0.47 | 0.45 | 0.00 | 0.24 | 0.25 | 0.25 | 0.00 | 0.700 | 0.177 | 40.26 | 4.2 |
| 23.0 | 0.46 | 0.47 | 0.46 | 0.00 | 0.25 | 0.26 | 0.25 | 0.00 | 0.704 | 0.177 | 41.36 | 4.1 |
| 23.5 | 0.49 | 0.49 | 0.49 | 0.00 | 0.23 | 0.24 | 0.23 | 0.00 | 0.717 | 0.162 | 38.55 | 3.6 |
| 24.0 | 0.50 | 0.50 | 0.50 | 0.00 | 0.21 | 0.22 | 0.21 | 0.00 | 0.722 | 0.148 | 35.91 | 3.3 |
| 24.5 | 0.53 | 0.52 | 0.53 | 0.00 | 0.21 | 0.21 | 0.20 | 0.00 | 0.737 | 0.140 | 34.83 | 2.9 |
| 25.0 | 0.53 | 0.53 | 0.54 | 0.00 | 0.20 | 0.19 | 0.19 | 0.00 | 0.743 | 0.130 | 33.01 | 2.7 |

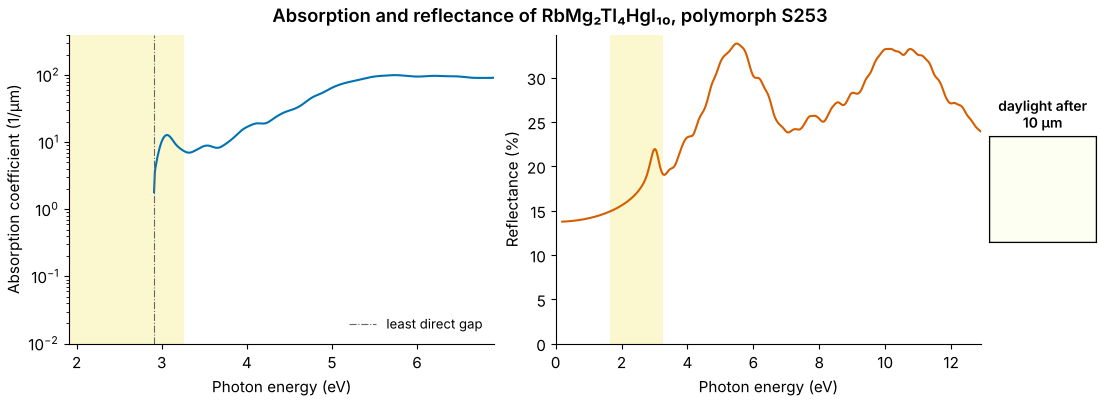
The absorption coefficient of the mean permittivity (left), and the reflectance face on as a mean over polarisations, smoothed by 0.05 eV (middle), moved up by 0.46 eV to HSE06's gap. Yellow marks the visible range. The square is the colour of daylight after 10 µm of the crystal, with no loss to reflection.

Daylight that has passed 10 µm of the crystal has the CIELAB coordinates L* 100, a* -4, b* 7, which is pale yellow-green. With no shift it has L* 96, a* -15, b* 134, which is yellow. Daylight and the eye are the CIE's standards, D65 and the observer of 1931.

These are the most prominent peaks of the mean ε₂ between bands below 13 eV, after smoothing by 0.1 eV. The shares are those of the transitions within 0.25 eV of each, by the shells on which they start and end.

| Energy (eV) | ε₂ | Largest shares |
| --- | --- | --- |
| 3.10 | 1.59 | I p → Hg s 33% and I p → I p 24% |
| 5.36 | 8.42 | I p → Tl p 49% and I p → I p 15% |

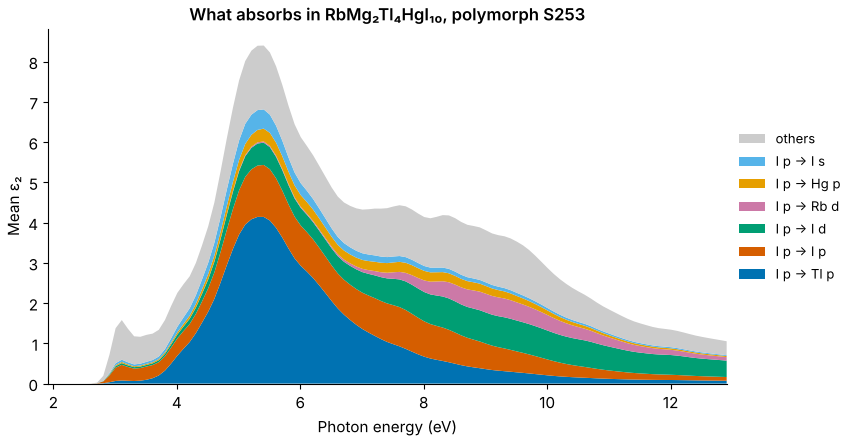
The mean ε₂, moved up by 0.46 eV to HSE06's gap, smoothed by 0.1 eV and split by the shells on which its transitions start and end. The shares are those at the coarser mesh's points, by the states' weights in the atoms' spheres.

#### Energy loss and films

A fast electron loses energy in proportion to −Im(1/ε), which peaks at a plasmon, where ε₁ passes through zero. A peak at which ε₁ stays far from zero comes from transitions between bands, and the main plasmon can lie above the range shown. Local fields, which are left out, move such peaks, and transitions above 30 eV count here only by their static part.

A free-standing film of thickness d passes the share |(1 − r²) e^(iδ) / (1 − r² e^(2iδ))|² of the light, with r = (√ε − 1)/(√ε + 1) and δ = 2π √ε d/λ. The table gives it in %, for the mean permittivity.

| Wavelength (nm) | 50 nm | 200 nm | 1000 nm |
| --- | --- | --- | --- |
| 193 | 0.7 | 0.0 | 0.0 |
| 248 | 2.2 | 0.0 | 0.0 |
| 355 | 41.5 | 12.1 | 0.0 |
| 405 | 31.0 | 4.9 | 0.0 |
| 486 | 49.4 | 100.0 | 99.7 |
| 589 | 55.6 | 54.3 | 90.2 |
| 656 | 59.6 | 56.6 | 99.5 |
| 1064 | 77.6 | 83.6 | 84.1 |
| 1550 | 87.7 | 58.0 | 83.9 |
| 2500 | 94.8 | 62.9 | 72.5 |

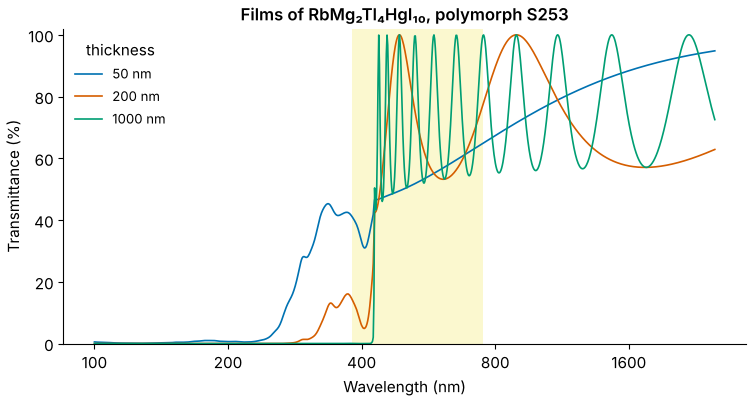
The transmittance of free-standing films of fine grains, with their interference fringes, moved up by 0.46 eV to HSE06's gap. Yellow marks the visible range.

#### Refractive index

Under the gap the principal indices are the roots of the tensor's eigenvalues, and the birefringence is the greatest less the least. The lattice's part, which lowers the index in the infrared, is left out.

| Wavelength (nm) | Least | Middle | Greatest | Mean | Birefringence |
| --- | --- | --- | --- | --- | --- |
| 486 | 2.324 | 2.381 | 2.591 | 2.432 | 0.267 |
| 589 | 2.251 | 2.297 | 2.417 | 2.322 | 0.165 |
| 656 | 2.226 | 2.267 | 2.369 | 2.287 | 0.144 |
| 1064 | 2.167 | 2.202 | 2.275 | 2.215 | 0.108 |
| 1550 | 2.150 | 2.183 | 2.250 | 2.194 | 0.099 |
| 2500 | 2.141 | 2.173 | 2.237 | 2.184 | 0.095 |
| 5000 | 2.137 | 2.169 | 2.231 | 2.179 | 0.094 |

The Abbe number is (n₅₈₉ − 1)/(n₄₈₆ − n₆₅₆) = 1.3216/0.14419 = 9. Infrared phonons and excitons, which are missing, would both lower it.

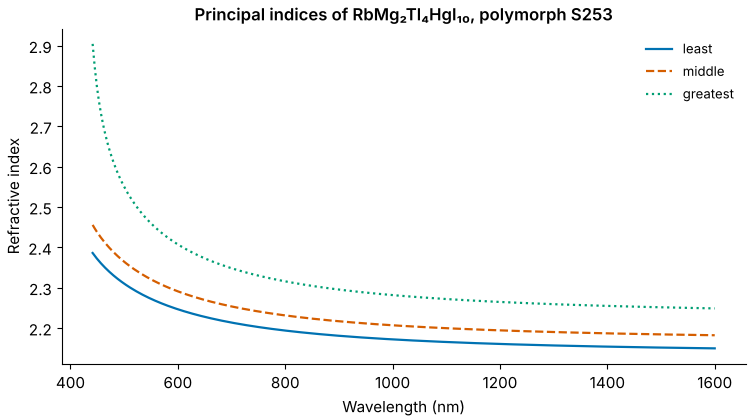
The three principal refractive indices where the crystal doesn't absorb by direct transitions, moved up by 0.46 eV to HSE06's gap. The lattice's part is left out.

Up to 2.18 eV the mean permittivity fits Sellmeier's form n² = 2.7288 + 2.0146 λ²/(λ² − 0.08471), with λ in µm, and misses by 6.4e-04 as a root mean square. From it come the group index, n − λ dn/dλ, and the dispersion of the group velocity, λ³/(2πc²) d²n/dλ². The lattice's part, which turns the dispersion negative in the infrared, is left out.

| Wavelength (nm) | Index | Group index | Dispersion (fs²/mm) |
| --- | --- | --- | --- |
| 589 | 2.323 | 2.693 | 1598 |
| 656 | 2.288 | 2.557 | 1205 |
| 1064 | 2.215 | 2.295 | 492 |
| 1550 | 2.195 | 2.230 | 299 |
| 2500 | 2.184 | 2.197 | 173 |

#### Excitons

The gap is indirect, so this is the exciton between the two band edges, and not the one that light makes directly. The band structure's run gave the edges' curvatures along x, y and z, as inverse masses in units of the free electron's: 0.730, 0.504, 0.766 for holes and 0.026, 2.866, 0.409 for electrons. Their means are 0.667 and 1.100, so the reduced mass is μ = 1/(0.667 + 1.100) = 0.566. With the electronic permittivity ε = 4.74, the hydrogen model binds an exciton by 13.606 eV × μ/ε² = 342 meV, at a radius of 0.529 Å × ε/μ = 4.4 Å. That radius is under 8 Å, the least at which the model is trusted here, so the number only says that the exciton is tightly bound.

#### As a solar absorber

A film of thickness d with a mirror behind it absorbs the share 1 − exp(−2αd) of each energy in the standard spectrum AM1.5G (ASTM G173, 1000 W/m²), which gives its short-circuit current J. Its dark current is taken as the emission of a perfect absorber with its gap of 2.8804 eV, without spin–orbit coupling, at 300 K: J₀ = 2πq (kT)³ (x² + 2x + 2) exp(−x)/(h³c²) = 1.41e-42 mA/cm², with q the electron's charge and x the gap over kT. So a weak edge lowers the current, and isn't allowed to raise the open-circuit voltage, V = kT ln(J/J₀ + 1)/q. The efficiency is the greatest power on the diode's curve, J × V × the fill factor, over the sunlight's. All the sunlight above the gap would give 2.6 mA/cm² and 6.1%, which is Shockley and Queisser's limit. Defects, reflection and transport are left out.

| Thickness (nm) | J (mA/cm²) | Share of the light above the gap (%) | V (V) | Fill factor | Efficiency (%) |
| --- | --- | --- | --- | --- | --- |
| 50 | 1.38 | 54 | 2.500 | 0.943 | 3.3 |
| 100 | 1.93 | 76 | 2.508 | 0.943 | 4.6 |
| 200 | 2.27 | 89 | 2.512 | 0.943 | 5.4 |
| 500 | 2.38 | 93 | 2.514 | 0.943 | 5.6 |
| 1000 | 2.39 | 93 | 2.514 | 0.943 | 5.7 |
| 2000 | 2.39 | 94 | 2.514 | 0.943 | 5.7 |
| 5000 | 2.39 | 94 | 2.514 | 0.943 | 5.7 |

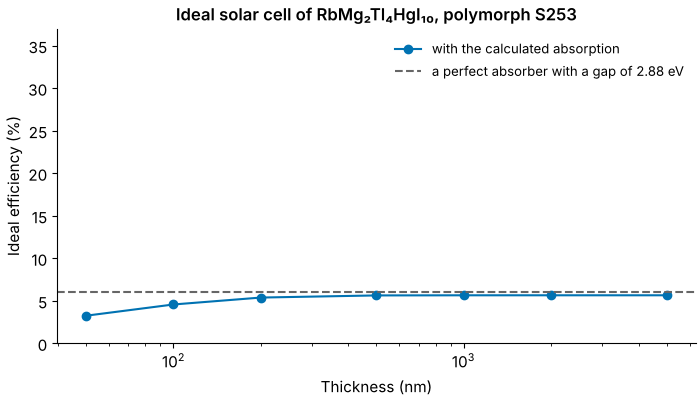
An ideal solar cell's efficiency against the film's thickness, with two passes of the light and a perfect absorber's dark current.

#### Error bars

Each value was found again from the coarser mesh's spectrum, and with the gap raised by its own error bar. Its error bar is the root of the sum of the two changes' squares. That covers the sampling of the Brillouin zone alone. The last column has each value with r²SCAN+rVV10's own gap, and so shows how much it hangs on the functional. Neither covers excitons, local fields or the lattice's motion.

|  | Finer mesh | Coarser mesh | Gap raised by its error bar | ± | With no shift |
| --- | --- | --- | --- | --- | --- |
| Mean electronic permittivity after the shift | 4.743 | 4.740 | 4.719 | 0.024 | 5.047 |
| Least principal permittivity | 4.563 | 4.563 | 4.541 | 0.022 | 4.835 |
| Greatest principal permittivity | 4.969 | 4.961 | 4.942 | 0.028 | 5.316 |
| Mean index at 589 nm | 2.3216 | 2.3201 | 2.3119 | 0.0098 | 2.4663 |
| Birefringence at 589 nm without local fields | 0.1654 | 0.1607 | 0.1604 | 0.0068 | 0.2730 |
| Abbe number | 9.2 | 9.3 | 9.6 | 0.5 | – |
| Energy at which absorption first reaches 1 per µm (eV) | 2.910 | 2.910 | 2.950 | 0.040 | 2.451 |
| Absorption 0.5 eV above the least direct gap (1/µm) | 7.72 | 7.30 | 7.81 | 0.43 | 6.62 |
| Absorption 1 eV above the least direct gap (1/µm) | 13.98 | 12.96 | 14.13 | 1.03 | 12.25 |
| Ideal solar efficiency of a 500 nm film (%) | 5.64 | 5.59 | 5.15 | 0.49 | 13.24 |
| Ideal solar efficiency of a 2 µm film (%) | 5.65 | 5.65 | 5.16 | 0.49 | 13.29 |
| Solar limit of a perfect absorber with the same gap (%) | 6.05 | 6.05 | 5.60 | 0.46 | 14.08 |
| Reflectance at 589 nm (%) | 15.83 | 15.80 | 15.69 | 0.14 | 17.88 |

The error bar of HSE06's gaps is the 0.0398 eV between its two meshes, and covers the mesh alone.

#### Limits

The shift rests on HSE06. Another hybrid can give another gap, which the error bars don't cover.

The exciton's radius is too small for the hydrogen model, so its binding is only a rough size.

Local fields differ between the axes, so they can change the birefringence by far more than its error bar here. A self-consistent response to a field includes them, and this spectrum doesn't.

Gaussians at a few k-points give the absorption just above the edge as separate bumps, and what they spill under the least direct gap is cut from ε₂ but kept in ε₁. So the onset and any thin film's efficiency are rough.

```

mean index at 589 nm: 2.332, not 2.322 (0.4% more)
local fields are still left out, and the other values, tables and pictures keep the first bands
wall time: 3233 s on 16 CPU cores (AMD EPYC)
```

Further known sources of error: the limited number of empty bands.

## Carrier masses of RbMg2Tl4HgI10 (S253)

The bands are VASP's, in r²SCAN, with a Hubbard U where the polymorph has one.

The values are those of state S253, which stands for the polymorph.

### The bands

The cell, in Å, is the one relaxed in r²SCAN+rVV10, with 36 atoms. Tensors below are in its Cartesian frame, directions in square brackets are the nearest short multiples of its vectors, within 8°, and k-points are fractions of its reciprocal vectors.

```
  -10.4181     0.0000     0.0191
    2.4100     0.0000   -10.1500
    0.0000   -13.4932     0.0000
```

The density was found in r²SCAN without spin–orbit coupling, in VASP, with plane waves to 500 eV on a 3×3×2 mesh. rVV10, which serves the forces, is left out. The last run stopped on the change in energy, with the density's residual still at 0.049.

VASP printed these iterations, with the energy, its change and the residuals:

```
       N       E                     dE             d eps       ncg     rms          rms(c)
DAV:   1    -0.109793098692E+04   -0.10979E+04   -0.97397E+00  5985   0.136E+01    0.591E+00
DAV:   2    -0.109781193025E+04    0.11906E+00   -0.18315E+00  6645   0.524E+00    0.583E+00
DAV:   3    -0.109775849387E+04    0.53436E-01   -0.15786E-01  7170   0.148E+00    0.390E+00
DAV:   4    -0.109769190622E+04    0.66588E-01   -0.62848E-02  7020   0.981E-01    0.239E+00
DAV:   5    -0.109766293968E+04    0.28967E-01   -0.97312E-02  7155   0.113E+00    0.613E-01
DAV:   6    -0.109766417305E+04   -0.12334E-02   -0.43002E-02  6195   0.510E-01    0.675E-01
DAV:   7    -0.109766465022E+04   -0.47717E-03   -0.42116E-03  6825   0.237E-01    0.858E-01
DAV:   8    -0.109766382041E+04    0.82981E-03   -0.45085E-04  4800   0.835E-02    0.102E+00
DAV:   9    -0.109766187725E+04    0.19432E-02   -0.81859E-03  5460   0.295E-01    0.248E+00
DAV:  10    -0.109766172566E+04    0.15160E-03   -0.14555E-03  6180   0.253E-01    0.152E+00
DAV:  11    -0.109766175449E+04   -0.28834E-04   -0.34074E-04  4710   0.713E-02    0.145E+00
DAV:  12    -0.109766177014E+04   -0.15648E-04   -0.34260E-05  2880   0.453E-02    0.126E+00
DAV:  13    -0.109766177172E+04   -0.15769E-05   -0.12874E-04  3360   0.833E-02    0.499E-01
DAV:  14    -0.109766177911E+04   -0.73932E-05   -0.55851E-05  2565   0.465E-02    0.491E-01
DAV:  15    -0.109766177982E+04   -0.71366E-06   -0.23292E-05  2550   0.307E-02
   1 F= -.10976618E+04 E0= -.10976618E+04  d E =-.475600E-33
```

Transport needs the bands' slopes within a few kT of each edge, which a uniform mesh smooths over where a valley is narrow. So the levels were found on a 4×4×4 mesh, and its spacing was then halved, up to three times, wherever a band bends sharply near an edge. That gave 105 distinct k-points, 30 of them on the uniform mesh. 28 valence and 4 conduction bands come within 1.2 eV of the edges, and BoltzTraP2 fitted each by a Fourier series that reaches 100 Å in real space. The density, the levels and the fit took 5722 s on 60 CPUs (AMD EPYC).

These are the levels in eV that VASP returned at those k-points, beginning with the nearest to either edge. V1 is the highest valence level and C1 the lowest conduction level.

| k | V3 | V2 | V1 | C1 | C2 | C3 |
| --- | --- | --- | --- | --- | --- | --- |
| (0.25, 0.125, 0) | 1.0002 | 1.0460 | 1.1723 | 3.6729 | 4.4418 | 4.6590 |
| (0.5, 0, 0) | 1.0095 | 1.0800 | 1.1496 | 3.6730 | 4.4478 | 4.7340 |
| (0.375, 0.125, 0) | 0.9962 | 1.0785 | 1.1684 | 3.6730 | 4.4402 | 4.7212 |
| (0.25, 0.25, 0) | 0.9888 | 1.0721 | 1.1885 | 3.6747 | 4.4339 | 4.7070 |
| (0.125, 0.25, 0) | 0.9925 | 1.0430 | 1.1735 | 3.6753 | 4.4459 | 4.6350 |
| (0.375, 0.375, 0) | 1.0410 | 1.1123 | 1.2579 | 3.7204 | 4.4868 | 4.6970 |
| (0.125, 0.375, 0) | 0.9763 | 1.0625 | 1.1817 | 3.6783 | 4.4605 | 4.6478 |
| (0.375, 0, 0) | 1.0089 | 1.0662 | 1.1490 | 3.6784 | 4.4540 | 4.7050 |
| (0, 0.5, 0) | 0.9878 | 1.0558 | 1.1743 | 3.6805 | 4.4943 | 4.6093 |
| (0.375, 0.375, 0.125) | 1.0331 | 1.1150 | 1.2524 | 3.7379 | 4.5177 | 4.7255 |
| (0, 0.375, 0) | 0.9866 | 1.0496 | 1.1647 | 3.6841 | 4.4803 | 4.6209 |
| (0.125, 0.125, 0) | 0.9909 | 0.9989 | 1.1811 | 3.6848 | 4.4633 | 4.6085 |
| (0.375, 0.5, 0) | 1.0585 | 1.1358 | 1.2486 | 3.7441 | 4.5083 | 4.7055 |
| (0.5, 0.125, 0) | 1.0103 | 1.0838 | 1.1736 | 3.6860 | 4.4506 | 4.7044 |
| (0.5, 0.375, 0) | 1.0575 | 1.1380 | 1.2466 | 3.7439 | 4.4948 | 4.7091 |
| (0.375, 0.5, 0.125) | 1.0512 | 1.1368 | 1.2463 | 3.7570 | 4.5348 | 4.7356 |
| (0.5, 0.375, 0.125) | 1.0531 | 1.1385 | 1.2443 | 3.7577 | 4.5243 | 4.7356 |
| (0.25, 0, 0) | 1.0048 | 1.0228 | 1.1643 | 3.6908 | 4.4700 | 4.6543 |
| (0.375, 0.25, 0) | 1.0060 | 1.0916 | 1.2177 | 3.6912 | 4.4505 | 4.7033 |
| (0.125, 0.5, 0) | 0.9972 | 1.0669 | 1.1908 | 3.6914 | 4.4939 | 4.6255 |
| (0.5, 0.5, 0) | 1.0752 | 1.1693 | 1.2428 | 3.7549 | 4.5165 | 4.7225 |
| (0, 0.25, 0) | 0.9956 | 1.0217 | 1.1643 | 3.6931 | 4.4809 | 4.6137 |
| (0.25, 0.375, 0) | 1.0004 | 1.0858 | 1.2225 | 3.6934 | 4.4667 | 4.6792 |
| (0.5, 0.5, 0.25) | 1.0814 | 1.1589 | 1.2392 | 3.7947 | 4.6061 | 4.8279 |
| (0.5, 0.5, 0.5) | 1.1150 | 1.1322 | 1.2364 | 3.8474 | 4.6773 | 4.8108 |
| (0.125, 0, 0) | 1.0029 | 1.0180 | 1.1778 | 3.7022 | 4.4650 | 4.6584 |
| (0, 0.125, 0) | 0.9999 | 1.0175 | 1.1768 | 3.7026 | 4.4666 | 4.6477 |
| (0.375, −0.125, 0) | 1.0159 | 1.0698 | 1.1560 | 3.7047 | 4.4668 | 4.6937 |
| (0.25, 0.25, 0.125) | 1.0073 | 1.0756 | 1.1828 | 3.7055 | 4.4636 | 4.7301 |
| (0, 0, 0) | 0.9985 | 1.0331 | 1.1820 | 3.7067 | 4.4511 | 4.6866 |
| (0.375, 0.125, 0.125) | 1.0171 | 1.0840 | 1.1645 | 3.7068 | 4.4717 | 4.7450 |
| (0.125, −0.375, 0) | 1.0010 | 1.0579 | 1.1692 | 3.7077 | 4.4940 | 4.6370 |
| (0.25, 0.5, 0) | 1.0245 | 1.0967 | 1.2266 | 3.7178 | 4.4976 | 4.6629 |
| (0.125, 0.375, 0.125) | 0.9897 | 1.0733 | 1.1817 | 3.7083 | 4.4872 | 4.6773 |
| (0.5, 0, 0.125) | 1.0226 | 1.0892 | 1.1499 | 3.7085 | 4.4811 | 4.7531 |
| (0.25, 0.5, 0.125) | 1.0186 | 1.1037 | 1.2252 | 3.7373 | 4.5243 | 4.6947 |
| (0.25, 0.125, 0.125) | 1.0143 | 1.0510 | 1.1658 | 3.7097 | 4.4681 | 4.6818 |
| (0.125, 0.25, 0.125) | 1.0084 | 1.0486 | 1.1688 | 3.7102 | 4.4706 | 4.6616 |
| (0, 0.5, 0.125) | 0.9821 | 1.0737 | 1.1788 | 3.7105 | 4.5166 | 4.6435 |
| (0.25, 0.5, 0.25) | 1.0260 | 1.1155 | 1.2216 | 3.7876 | 4.5979 | 4.7803 |
| (0.375, 0, 0.125) | 1.0236 | 1.0735 | 1.1497 | 3.7144 | 4.4847 | 4.7255 |
| (0.5, 0.25, 0) | 1.0266 | 1.1039 | 1.2193 | 3.7159 | 4.4651 | 4.6907 |
| (0, 0.375, 0.125) | 0.9940 | 1.0655 | 1.1675 | 3.7153 | 4.5036 | 4.6527 |
| (0.25, 0.375, 0.125) | 0.9977 | 1.0921 | 1.2181 | 3.7174 | 4.4967 | 4.7089 |
| (0.125, −0.125, 0) | 1.0119 | 1.0279 | 1.1644 | 3.7165 | 4.4743 | 4.6919 |
| (0.25, 0.5, 0.5) | 1.0667 | 1.1165 | 1.2175 | 3.8687 | 4.7763 | 4.8147 |
| (0.375, 0.25, 0.125) | 1.0093 | 1.0968 | 1.2113 | 3.7171 | 4.4835 | 4.7328 |
| (0.5, 0.125, 0.125) | 1.0225 | 1.0924 | 1.1721 | 3.7175 | 4.4841 | 4.7303 |
| (0.25, −0.125, 0) | 1.0132 | 1.0359 | 1.1514 | 3.7176 | 4.4825 | 4.6875 |
| (0.5, 0.25, 0.125) | 1.0290 | 1.1091 | 1.2166 | 3.7383 | 4.4985 | 4.7174 |
| (0.125, 0.5, 0.125) | 0.9927 | 1.0810 | 1.1928 | 3.7183 | 4.5181 | 4.6589 |
| (0.125, −0.25, 0) | 1.0101 | 1.0295 | 1.1536 | 3.7184 | 4.4919 | 4.6568 |
| (0.125, 0.125, 0.125) | 0.9901 | 1.0303 | 1.1691 | 3.7244 | 4.4849 | 4.6369 |
| (0.5, 0.25, 0.25) | 1.0485 | 1.1194 | 1.2095 | 3.7964 | 4.5911 | 4.7836 |
| (0, 0.25, 0.125) | 1.0097 | 1.0344 | 1.1610 | 3.7280 | 4.5021 | 4.6457 |
| (0.25, 0, 0.125) | 1.0057 | 1.0431 | 1.1594 | 3.7286 | 4.4953 | 4.6784 |
| (0.375, −0.375, 0.125) | 1.0620 | 1.1457 | 1.2026 | 3.7645 | 4.5182 | 4.7366 |
| (0.25, 0.375, 0.375) | 1.0353 | 1.1117 | 1.2012 | 3.8473 | 4.6896 | 4.8748 |
| (0.125, −0.375, 0.125) | 1.0090 | 1.0741 | 1.1719 | 3.7344 | 4.5176 | 4.6700 |
| (0.375, −0.25, 0) | 1.0331 | 1.1042 | 1.1736 | 3.7347 | 4.4746 | 4.6929 |
| (0.25, −0.375, 0) | 1.0261 | 1.0960 | 1.1825 | 3.7352 | 4.4902 | 4.6771 |
| (0.25, 0.375, 0.5) | 1.0416 | 1.1139 | 1.1991 | 3.8780 | 4.7660 | 4.8712 |
| (0.375, −0.125, 0.125) | 1.0282 | 1.0787 | 1.1594 | 3.7355 | 4.4978 | 4.7180 |
| (0.25, −0.25, 0) | 1.0205 | 1.0663 | 1.1480 | 3.7359 | 4.4866 | 4.6844 |
| (0.375, −0.375, 0) | 1.0554 | 1.1472 | 1.1980 | 3.7502 | 4.4903 | 4.7081 |
| (0.5, 0.25, 0.5) | 1.0808 | 1.1316 | 1.1978 | 3.8921 | 4.8095 | 4.8221 |
| (0, 0.5, 0.5) | 1.0113 | 1.0999 | 1.1971 | 3.9048 | 4.7117 | 4.9065 |
| (0, 0.125, 0.125) | 1.0140 | 1.0304 | 1.1636 | 3.7423 | 4.4914 | 4.6744 |
| (0.125, 0, 0.125) | 1.0125 | 1.0346 | 1.1639 | 3.7428 | 4.4906 | 4.6825 |
| (0, 0.5, 0.25) | 0.9851 | 1.0950 | 1.1880 | 3.7866 | 4.5785 | 4.7370 |
| (0, 0, 0.125) | 1.0242 | 1.0361 | 1.1641 | 3.7487 | 4.4795 | 4.7082 |
| (0.125, −0.25, 0.125) | 1.0190 | 1.0430 | 1.1551 | 3.7487 | 4.5157 | 4.6889 |
| (0.25, −0.375, 0.125) | 1.0341 | 1.1048 | 1.1856 | 3.7546 | 4.5165 | 4.7079 |
| (0.375, 0.25, 0.375) | 1.0535 | 1.1171 | 1.1848 | 3.8588 | 4.6933 | 4.8687 |
| (0.25, −0.125, 0.125) | 1.0166 | 1.0499 | 1.1533 | 3.7500 | 4.5092 | 4.7136 |
| (0.25, −0.25, 0.5) | 1.0593 | 1.1163 | 1.1834 | 3.9224 | 4.7658 | 4.7742 |
| (0.125, 0.375, 0.5) | 1.0178 | 1.1046 | 1.1825 | 3.9033 | 4.7001 | 4.8724 |
| (0.125, 0.375, 0.375) | 1.0139 | 1.1015 | 1.1821 | 3.8667 | 4.6490 | 4.8466 |
| (0.125, −0.125, 0.125) | 1.0247 | 1.0344 | 1.1572 | 3.7529 | 4.5004 | 4.7192 |
| (0.375, 0.25, 0.5) | 1.0590 | 1.1208 | 1.1810 | 3.8928 | 4.7689 | 4.8690 |
| (0.375, −0.25, 0.125) | 1.0421 | 1.1081 | 1.1789 | 3.7562 | 4.5056 | 4.7183 |
| (0.25, −0.25, 0.125) | 1.0323 | 1.0742 | 1.1554 | 3.7604 | 4.5140 | 4.7119 |
| (0.25, 0.25, 0.25) | 1.0237 | 1.0860 | 1.1716 | 3.7844 | 4.5421 | 4.7857 |
| (0.25, −0.25, 0.25) | 1.0479 | 1.0910 | 1.1697 | 3.8230 | 4.5897 | 4.7750 |
| (0.25, 0.25, 0.375) | 1.0243 | 1.0978 | 1.1653 | 3.8710 | 4.6394 | 4.8340 |
| (0.25, 0.25, 0.5) | 1.0243 | 1.1019 | 1.1643 | 3.9099 | 4.6928 | 4.8442 |
| (0.5, 0.125, 0.375) | 1.0579 | 1.1228 | 1.1615 | 3.8879 | 4.6896 | 4.8742 |
| (0.5, 0.125, 0.5) | 1.0632 | 1.1282 | 1.1587 | 3.9284 | 4.7555 | 4.9011 |
| (0.375, 0.125, 0.5) | 1.0436 | 1.1056 | 1.1570 | 3.9313 | 4.7121 | 4.8698 |
| (0.375, 0.125, 0.375) | 1.0422 | 1.1032 | 1.1560 | 3.8884 | 4.6579 | 4.8525 |
| (0.375, 0, 0.5) | 1.0444 | 1.1046 | 1.1557 | 3.9531 | 4.7074 | 4.8643 |
| (0.375, 0, 0.375) | 1.0418 | 1.1012 | 1.1537 | 3.9075 | 4.6595 | 4.8381 |
| (0, 0.25, 0.25) | 1.0192 | 1.0674 | 1.1527 | 3.8160 | 4.5580 | 4.7271 |
| (0.25, 0, 0.5) | 1.0220 | 1.0872 | 1.1523 | 3.9768 | 4.6758 | 4.8180 |
| (0.25, 0.125, 0.5) | 1.0187 | 1.0837 | 1.1516 | 3.9520 | 4.6573 | 4.8133 |
| (0.25, 0, 0.25) | 1.0066 | 1.0736 | 1.1504 | 3.8245 | 4.5611 | 4.7376 |
| (0.125, 0.25, 0.375) | 1.0160 | 1.0904 | 1.1503 | 3.8945 | 4.6098 | 4.7960 |
| (0.25, 0.125, 0.375) | 1.0127 | 1.0846 | 1.1497 | 3.9060 | 4.6168 | 4.7948 |
| (0.125, 0.25, 0.5) | 1.0203 | 1.0947 | 1.1490 | 3.9371 | 4.6488 | 4.8163 |
| (0.5, 0, 0.25) | 1.0412 | 1.1059 | 1.1485 | 3.7993 | 4.5689 | 4.8052 |
| (0.5, 0, 0.375) | 1.0530 | 1.1187 | 1.1455 | 3.8995 | 4.6745 | 4.8693 |
| (0.5, 0, 0.5) | 1.0567 | 1.1225 | 1.1448 | 3.9448 | 4.7292 | 4.9004 |
| (0, 0.25, 0.5) | 1.0332 | 1.0986 | 1.1426 | 3.9529 | 4.6590 | 4.8285 |
| (0, 0, 0.5) | 0.9982 | 1.0500 | 1.1378 | 4.0186 | 4.6754 | 4.8292 |
| (0, 0, 0.25) | 1.0193 | 1.0659 | 1.1300 | 3.8543 | 4.5534 | 4.7604 |

BoltzTraP2 returned 1.2633 eV for the valence band's top and 3.6710 eV for the conduction band's bottom. Their difference is a gap of 2.408 eV, against 2.432 eV in the run that relaxed the cell, which had rVV10 and other settings. A semilocal gap is too narrow, and a hybrid functional widens it by mixing in exact exchange. In separate runs in our DFT code, the dielectric-dependent hybrid of r²SCAN made this state's gap 1.115 eV wider than r²SCAN did, so for transport the two sides were moved that much further apart. That matters only for carriers that heat excites across it, and leaves the masses as they are.

A series can swing between its points, so 40 further k-points beside the edges were calculated and kept out of the fit:

| k | V1 calculated | V1 fitted | C1 calculated | C1 fitted |
| --- | --- | --- | --- | --- |
| (0.007, 0.232, −0.011) | 1.1666 | 1.1664 | 3.6935 | 3.6935 |
| (−0.039, 0.237, 0.028) | 1.1618 | 1.1617 | 3.7038 | 3.7038 |
| (−0.024, 0.298, −0.071) | 1.1600 | 1.1606 | 3.7046 | 3.7046 |
| (−0.102, 0.338, 0.057) | 1.1613 | 1.1619 | 3.7127 | 3.7127 |
| (0.007, 0.482, −0.011) | 1.1741 | 1.1741 | 3.6807 | 3.6807 |
| (−0.039, 0.487, 0.028) | 1.1760 | 1.1759 | 3.6838 | 3.6838 |
| (−0.024, −0.452, −0.071) | 1.1748 | 1.1747 | 3.6901 | 3.6901 |
| (−0.102, −0.412, 0.057) | 1.1816 | 1.1814 | 3.6862 | 3.6862 |
| (0.257, −0.018, −0.011) | 1.1616 | 1.1616 | 3.6940 | 3.6940 |
| (0.211, −0.013, 0.028) | 1.1678 | 1.1679 | 3.6995 | 3.6995 |
| (0.226, 0.048, −0.071) | 1.1689 | 1.1688 | 3.6972 | 3.6972 |
| (0.148, 0.088, 0.057) | 1.1780 | 1.1779 | 3.6953 | 3.6953 |
| (0.257, 0.232, −0.011) | 1.1856 | 1.1858 | 3.6738 | 3.6739 |
| (0.211, 0.237, 0.028) | 1.1800 | 1.1802 | 3.6740 | 3.6740 |
| (0.226, 0.298, −0.071) | 1.1928 | 1.1927 | 3.6874 | 3.6874 |
| (0.148, 0.338, 0.057) | 1.1814 | 1.1817 | 3.6831 | 3.6831 |
| (0.257, 0.482, −0.011) | 1.2314 | 1.2317 | 3.7163 | 3.7163 |
| (0.211, 0.487, 0.028) | 1.2166 | 1.2166 | 3.7076 | 3.7076 |
| (0.226, −0.452, −0.071) | 1.2087 | 1.2082 | 3.7270 | 3.7270 |
| (0.148, −0.412, 0.057) | 1.1817 | 1.1812 | 3.7135 | 3.7135 |
| (0.257, 0.482, 0.239) | 1.2248 | 1.2248 | 3.7809 | 3.7809 |
| (0.211, 0.487, 0.278) | 1.2131 | 1.2132 | 3.8006 | 3.8003 |
| (0.226, −0.452, 0.179) | 1.2092 | 1.2089 | 3.7606 | 3.7606 |
| (0.148, −0.412, 0.307) | 1.1909 | 1.1904 | 3.8302 | 3.8302 |
| (−0.493, −0.018, −0.011) | 1.1502 | 1.1501 | 3.6734 | 3.6734 |
| (0.461, −0.013, 0.028) | 1.1494 | 1.1495 | 3.6762 | 3.6762 |
| (0.476, 0.048, −0.071) | 1.1534 | 1.1533 | 3.6853 | 3.6853 |
| (0.398, 0.088, 0.057) | 1.1589 | 1.1589 | 3.6798 | 3.6798 |
| (−0.493, 0.482, −0.011) | 1.2425 | 1.2426 | 3.7549 | 3.7548 |
| (0.461, 0.487, 0.028) | 1.2472 | 1.2467 | 3.7536 | 3.7536 |
| (0.476, −0.452, −0.071) | 1.2393 | 1.2406 | 3.7577 | 3.7575 |
| (0.398, −0.412, 0.057) | 1.2165 | 1.2167 | 3.7547 | 3.7546 |
| (−0.493, 0.482, 0.239) | 1.2392 | 1.2394 | 3.7917 | 3.7917 |
| (0.461, 0.487, 0.278) | 1.2405 | 1.2397 | 3.8024 | 3.8029 |
| (0.476, −0.452, 0.179) | 1.2381 | 1.2395 | 3.7763 | 3.7761 |
| (0.398, −0.412, 0.307) | 1.2257 | 1.2231 | 3.8182 | 3.8199 |
| (−0.493, 0.482, 0.489) | 1.2363 | 1.2362 | 3.8476 | 3.8476 |
| (0.461, 0.487, −0.472) | 1.2362 | 1.2367 | 3.8469 | 3.8472 |
| (0.476, −0.452, 0.429) | 1.2356 | 1.2347 | 3.8437 | 3.8444 |
| (0.398, −0.412, −0.443) | 1.2295 | 1.2252 | 3.8543 | 3.8565 |

Over all the bands, weighted by how near each level is to its edge, the root mean square miss is 1.6 meV. The series overshoots the calculated edges by 5 meV at most.

### Valleys and band edges

A valley is a minimum of a band's distance from the gap. Minima with a barrier of under 15 meV between them count as one valley, which is placed at a point of symmetry if it holds one, and its depth is that of its lowest point. These lie within 0.3 eV of their edge. Copies are those that symmetry makes, less any that are joined in that way, and more copies or bands hold more carriers at the same energy.

| Carriers | k | Depth (eV) | Copies | Bands |
| --- | --- | --- | --- | --- |
| holes | (−0.417, −0.417, 0) | 0.000 | 2 | 1 |
| holes | (0.5, 0.5, 0) | 0.094 | 1 | 1 |
| holes | (0.5, 0.5, 0.5) | 0.148 | 1 | 1 |
| holes | (0.5, 0.5, 0) | 0.193 | 1 | 1 |
| holes | (0.5, 0.5, 0) | 0.251 | 1 | 1 |
| holes | (−0.111, −0.111, 0) | 0.298 | 1 | 1 |
| electrons | (0.5, 0, 0) | 0.000 | 1 | 1 |

The highest valence band is 0.13 eV wide among the calculated points, and the lowest conduction band 0.35 eV.

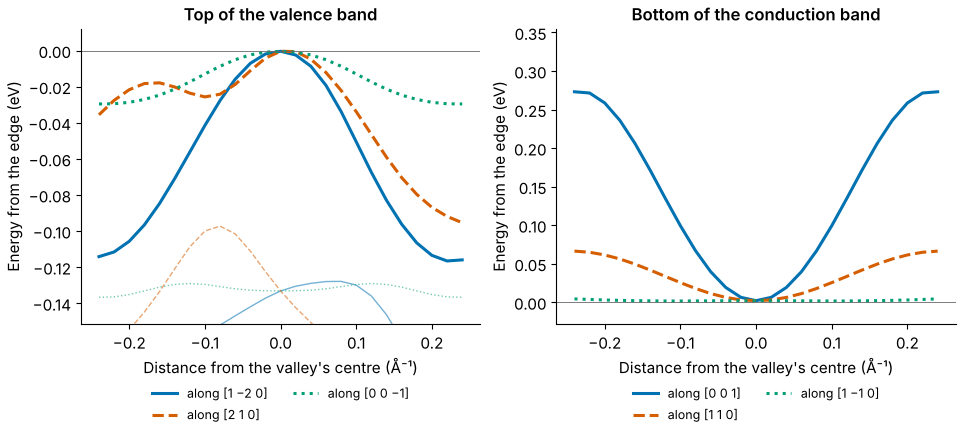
The interpolated bands of RbMg2Tl4HgI10 (S253) near each edge, in r²SCAN, along the three principal axes of that side's conductivity. Thick lines are the band at the edge, and thin ones any of the next three that come into view. The two panels have their own scales.

The band at the holes' edge, in eV from that edge, through k = (−0.417, −0.417, 0):

| Distance (Å⁻¹) | Along [1 −2 0] | Along [2 1 0] | Along [0 0 −1] |
| --- | --- | --- | --- |
| −0.24 | −0.1142 | −0.0356 | −0.0296 |
| −0.22 | −0.1116 | −0.0276 | −0.0295 |
| −0.20 | −0.1057 | −0.0217 | −0.0287 |
| −0.18 | −0.0966 | −0.0183 | −0.0271 |
| −0.16 | −0.0848 | −0.0179 | −0.0247 |
| −0.14 | −0.0710 | −0.0202 | −0.0214 |
| −0.12 | −0.0563 | −0.0236 | −0.0174 |
| −0.10 | −0.0415 | −0.0257 | −0.0130 |
| −0.08 | −0.0277 | −0.0242 | −0.0087 |
| −0.06 | −0.0159 | −0.0188 | −0.0051 |
| −0.04 | −0.0071 | −0.0112 | −0.0024 |
| −0.02 | −0.0019 | −0.0042 | −0.0009 |
| 0.00 | −0.0004 | −0.0004 | −0.0004 |
| 0.02 | −0.0025 | −0.0006 | −0.0009 |
| 0.04 | −0.0087 | −0.0048 | −0.0024 |
| 0.06 | −0.0193 | −0.0122 | −0.0051 |
| 0.08 | −0.0338 | −0.0221 | −0.0087 |
| 0.10 | −0.0506 | −0.0339 | −0.0130 |
| 0.12 | −0.0675 | −0.0465 | −0.0174 |
| 0.14 | −0.0830 | −0.0591 | −0.0214 |
| 0.16 | −0.0962 | −0.0704 | −0.0247 |
| 0.18 | −0.1066 | −0.0797 | −0.0271 |
| 0.20 | −0.1135 | −0.0869 | −0.0287 |
| 0.22 | −0.1166 | −0.0919 | −0.0295 |
| 0.24 | −0.1160 | −0.0954 | −0.0296 |

Its rise is its mean move away from the gap at ±0.04 Å⁻¹, and a parabola has m/mₑ = 3.81 eV Å² × k² over that rise. These masses are the fitted series' at this one point, and the next section's average over all the warm carriers.

| Along | Rise (meV) | Mass (mₑ) |
| --- | --- | --- |
| [1 −2 0] | 7.50 | 0.81 |
| [2 1 0] | 7.60 | 0.80 |
| [0 0 −1] | 2.00 | 3.0 |

The band at the electrons' edge, in eV from that edge, through k = (0.5, 0, 0):

| Distance (Å⁻¹) | Along [0 0 1] | Along [1 1 0] | Along [1 −1 0] |
| --- | --- | --- | --- |
| −0.24 | 0.2730 | 0.0663 | 0.0043 |
| −0.22 | 0.2714 | 0.0648 | 0.0036 |
| −0.20 | 0.2585 | 0.0613 | 0.0029 |
| −0.18 | 0.2359 | 0.0561 | 0.0024 |
| −0.16 | 0.2059 | 0.0494 | 0.0020 |
| −0.14 | 0.1713 | 0.0417 | 0.0018 |
| −0.12 | 0.1348 | 0.0335 | 0.0016 |
| −0.10 | 0.0992 | 0.0254 | 0.0016 |
| −0.08 | 0.0668 | 0.0178 | 0.0017 |
| −0.06 | 0.0396 | 0.0112 | 0.0018 |
| −0.04 | 0.0191 | 0.0062 | 0.0019 |
| −0.02 | 0.0063 | 0.0030 | 0.0019 |
| 0.00 | 0.0020 | 0.0020 | 0.0020 |
| 0.02 | 0.0063 | 0.0030 | 0.0019 |
| 0.04 | 0.0191 | 0.0062 | 0.0019 |
| 0.06 | 0.0396 | 0.0112 | 0.0018 |
| 0.08 | 0.0668 | 0.0178 | 0.0017 |
| 0.10 | 0.0992 | 0.0254 | 0.0016 |
| 0.12 | 0.1348 | 0.0335 | 0.0016 |
| 0.14 | 0.1713 | 0.0417 | 0.0018 |
| 0.16 | 0.2059 | 0.0494 | 0.0020 |
| 0.18 | 0.2359 | 0.0561 | 0.0024 |
| 0.20 | 0.2585 | 0.0613 | 0.0029 |
| 0.22 | 0.2714 | 0.0648 | 0.0036 |
| 0.24 | 0.2730 | 0.0663 | 0.0043 |

Its rises and masses are found in the same way.

| Along | Rise (meV) | Mass (mₑ) |
| --- | --- | --- |
| [0 0 1] | 17.10 | 0.36 |
| [1 1 0] | 4.20 | 1.5 |
| [1 −1 0] | −0.10 | flat |

### Effective masses

The mass that counts for conduction averages over every valley and band that the carriers occupy. With one time τ between collisions, σ = ne²τ/m, so the calculated σ/τ and n give the tensor 1/m without any knowledge of τ.

For holes at 300 K, BoltzTraP2 returned these densities and conductivities, with σ/τ in 10¹⁶ S/(m s):

| Fermi level into the band (eV) | Holes per cm³ | xx | xy | xz | yy | yz | zz |
| --- | --- | --- | --- | --- | --- | --- | --- |
| −0.240 | 1.17×10¹⁶ | 0.0125 | 0.0000 | −0.0034 | 0.0022 | 0.0000 | 0.0164 |
| −0.220 | 2.53×10¹⁶ | 0.0272 | 0.0000 | −0.0074 | 0.0049 | 0.0000 | 0.0355 |
| −0.200 | 5.49×10¹⁶ | 0.0590 | 0.0000 | −0.0160 | 0.0106 | 0.0000 | 0.0770 |
| −0.180 | 1.19×10¹⁷ | 0.1278 | 0.0000 | −0.0347 | 0.0229 | 0.0000 | 0.1669 |
| −0.160 | 2.58×10¹⁷ | 0.2769 | 0.0000 | −0.0751 | 0.0496 | 0.0000 | 0.3617 |
| −0.140 | 5.58×10¹⁷ | 0.5994 | 0.0000 | −0.1626 | 0.1074 | 0.0000 | 0.7831 |
| −0.120 | 1.21×10¹⁸ | 1.2958 | 0.0000 | −0.3517 | 0.2322 | 0.0000 | 1.6936 |
| −0.100 | 2.61×10¹⁸ | 2.7929 | 0.0000 | −0.7591 | 0.5002 | 0.0000 | 3.6525 |
| −0.080 | 5.62×10¹⁸ | 5.9799 | 0.0000 | −1.6302 | 1.0700 | 0.0000 | 7.8318 |
| −0.060 | 1.20×10¹⁹ | 12.6296 | 0.0000 | −3.4642 | 2.2559 | 0.0000 | 16.5917 |
| −0.040 | 2.53×10¹⁹ | 25.9479 | 0.0000 | −7.2025 | 4.6227 | 0.0000 | 34.3054 |
| −0.020 | 5.17×10¹⁹ | 50.6246 | 0.0000 | −14.3492 | 9.0041 | 0.0000 | 67.7742 |

Between those rows, the 1.0×10¹⁷ holes per cm³ of a net doping of 10¹⁷ have this σ/τ, in the same unit:

```
    0.107479     0.000000    -0.029142
    0.000000     0.019261     0.000000
   -0.029142     0.000000     0.140391
```

Dividing by ne²/mₑ = 0.2818, also in that unit, gives 1/m in 1/mₑ:

```
    0.38141     0.00000    -0.10342
    0.00000     0.06835     0.00000
   -0.10342     0.00000     0.49820
```

Its principal masses are 1.8 along [1 −2 0], 3.1 along [−2 −1 0] and 15 along [0 0 −1]. The conductivity mass of grains side by side is their harmonic mean, 3.16 mₑ. The Fermi level lies 0.184 eV from the edge, inside the gap, where one parabolic band of free electrons would hold 2.00×10¹⁶ per cm³. The density-of-states mass is therefore (1.00×10¹⁷/2.00×10¹⁶)^(2/3) = 2.93 mₑ.

With four different tenths of the k-points left out of the fit, though never the two at the edges, the conductivity mass is 3.156, 3.165, 3.142 and 3.157. Its largest change, 0.022 mₑ, is taken as the error from the sampling.

For electrons at 300 K, BoltzTraP2 returned these densities and conductivities, with σ/τ in 10¹⁶ S/(m s):

| Fermi level into the band (eV) | Electrons per cm³ | xx | xy | xz | yy | yz | zz |
| --- | --- | --- | --- | --- | --- | --- | --- |
| −0.240 | 1.04×10¹⁶ | 0.0033 | 0.0000 | 0.0036 | 0.0669 | 0.0000 | 0.0055 |
| −0.220 | 2.25×10¹⁶ | 0.0072 | 0.0000 | 0.0077 | 0.1451 | 0.0000 | 0.0120 |
| −0.200 | 4.87×10¹⁶ | 0.0157 | 0.0000 | 0.0168 | 0.3144 | 0.0000 | 0.0259 |
| −0.180 | 1.05×10¹⁷ | 0.0339 | 0.0000 | 0.0363 | 0.6814 | 0.0000 | 0.0562 |
| −0.160 | 2.29×10¹⁷ | 0.0735 | 0.0000 | 0.0787 | 1.4763 | 0.0000 | 0.1217 |
| −0.140 | 4.95×10¹⁷ | 0.1591 | 0.0000 | 0.1703 | 3.1965 | 0.0000 | 0.2634 |
| −0.120 | 1.07×10¹⁸ | 0.3438 | 0.0000 | 0.3679 | 6.9126 | 0.0000 | 0.5690 |
| −0.100 | 2.31×10¹⁸ | 0.7402 | 0.0000 | 0.7918 | 14.9085 | 0.0000 | 1.2244 |
| −0.080 | 4.96×10¹⁸ | 1.5813 | 0.0000 | 1.6902 | 31.9687 | 0.0000 | 2.6133 |
| −0.060 | 1.05×10¹⁹ | 3.3240 | 0.0000 | 3.5475 | 67.7349 | 0.0000 | 5.4826 |
| −0.040 | 2.19×10¹⁹ | 6.7640 | 0.0000 | 7.1960 | 140.1260 | 0.0000 | 11.1133 |
| −0.020 | 4.37×10¹⁹ | 12.9546 | 0.0000 | 13.6998 | 277.3980 | 0.0000 | 21.1389 |
| 0.000 | 8.19×10¹⁹ | 22.4464 | 0.0000 | 23.4957 | 511.4660 | 0.0000 | 36.2519 |

Between those rows, the 1.0×10¹⁷ electrons per cm³ of a net doping of 10¹⁷ have this σ/τ, in the same unit:

```
    0.0322     0.0000     0.0344
    0.0000     0.6461     0.0000
    0.0344     0.0000     0.0533
```

Dividing by ne²/mₑ = 0.2818, also in that unit, gives 1/m in 1/mₑ:

```
    0.114     0.000     0.122
    0.000     2.293     0.000
    0.122     0.000     0.189
```

Its principal masses are 0.44 along [0 0 −1], 3.6 along [−1 −1 0] and over 30 along [−1 1 0]. The conductivity mass of grains side by side is their harmonic mean, 1.16 mₑ. The Fermi level lies 0.181 eV from the edge, inside the gap, where one parabolic band of free electrons would hold 2.25×10¹⁶ per cm³. The density-of-states mass is therefore (1.00×10¹⁷/2.25×10¹⁶)^(2/3) = 2.70 mₑ.

With four different tenths of the k-points left out of the fit, though never the two at the edges, the conductivity mass is 1.155, 1.155, 1.155 and 1.154. Its largest change, 0.0013 mₑ, is taken as the error from the sampling. BoltzTraP2's four fits and sums, for both carriers, took 14 s on 4 CPUs (Intel Xeon @ 2.80GHz).

Hotter carriers reach further from the edge, where a band is no longer a parabola and other valleys begin:

| Carriers | T (K) | Lightest | Middle | Heaviest | Conductivity mass | Density-of-states mass |
| --- | --- | --- | --- | --- | --- | --- |
| holes | 300 | 1.79 | 3.11 | 14.6 | 3.16 | 2.93 |
| holes | 600 | 4.01 | 6.88 | 20.6 | 6.77 | 3.31 |
| holes | 900 | 6.91 | 10.6 | 23.9 | 10.7 | 3.48 |
| electrons | 300 | 0.436 | 3.58 | over 30 | 1.16 | 2.70 |
| electrons | 600 | 0.545 | 6.91 | over 30 | 1.50 | 2.31 |
| electrons | 900 | 0.680 | 10.5 | over 30 | 1.89 | 2.03 |

### The undoped crystal

A band holds carriers as N = 2(m kT/2πħ²)^(3/2) levels at its edge would, with m the density-of-states mass above. Heat then excites nᵢ = √(N_c N_v) exp(−E_g/2kT) of each kind. The gap is 2.408 + 1.115 = 3.523 eV, with the correction from the dielectric-dependent hybrid of r²SCAN, and is kept at its value for atoms at rest. Hybrids differ in how much exact exchange they mix in, and so in the gap. In the calculation of this polymorph's optics, HSE06 widens it by 2.880 − 2.422 = 0.458 eV. That would multiply nᵢ at 300 K by exp((1.115 − 0.458) eV/2kT), which is about 3.3×10⁵, and shows how uncertain nᵢ is.

| T (K) | N_c (per cm³) | N_v (per cm³) | E_g/2kT | nᵢ (per cm³) | Fermi level above the valence top (eV) |
| --- | --- | --- | --- | --- | --- |
| 300 | 1.11×10²⁰ | 1.26×10²⁰ | 68.13 | 3.04×10⁻¹⁰ | 1.763 |
| 600 | 2.50×10²⁰ | 4.27×10²⁰ | 34.07 | 5.24×10⁵ | 1.775 |
| 900 | 3.76×10²⁰ | 8.46×10²⁰ | 22.71 | 7.73×10¹⁰ | 1.793 |

### Limits

A mass's error bar is its largest change when a tenth of the k-points is left out of the fit. That covers the sampling alone, and not the functional or the model. Along [−1 −1 0] and [−1 1 0] the electrons' mass is over 3, so their motion that way would be by hopping, and band transport's values along it aren't to be believed. Spin–orbit coupling is left out of S253, though heavy elements make up much of a band edge in the run that relaxed the cell, so that side's mass is uncertain. No Boltzmann mobility is given for holes. The holes' conductivity mass is over 3 electron masses, so they would go only about an atomic spacing between collisions, and band transport doesn't describe them. No Boltzmann mobility is given for electrons. It would need the static permittivity and the elastic constants of this cell from DFT. Whether the crystal can be doped is a question for its defects.

## Thermoelectric transport in RbMg2Tl4HgI10 (S253)

The bands are VASP's, in r²SCAN, with a Hubbard U where the polymorph has one.

The values are those of state S253, which stands for the polymorph. The bands, and any rates of scattering, are those of the calculation of the carriers.

### From the bands alone

The Seebeck coefficient S is the mean entropy that a carrier takes with it, over its charge. It depends on how the time between collisions changes with energy, and not on its size, so with few carriers, all of one kind, the bands nearly settle it. Rigid bands are filled to each doping. Two simple models show how much it hangs on the scattering: one time for all carriers, and a rate in proportion to the density of states, as sound waves give. σ/τ is the conductivity for each second of that one time. A mean S is tr(σS)/tr σ, in which each direction counts by its conductivity, so off-diagonal terms can put it outside the three entries shown. The second model's rate can turn the sign of S, which is that model's doing and no prediction. Where heat excites about as many carriers as the doping gives, electrons and holes cancel in S, which then hangs on the gap and on the ratio of their times.

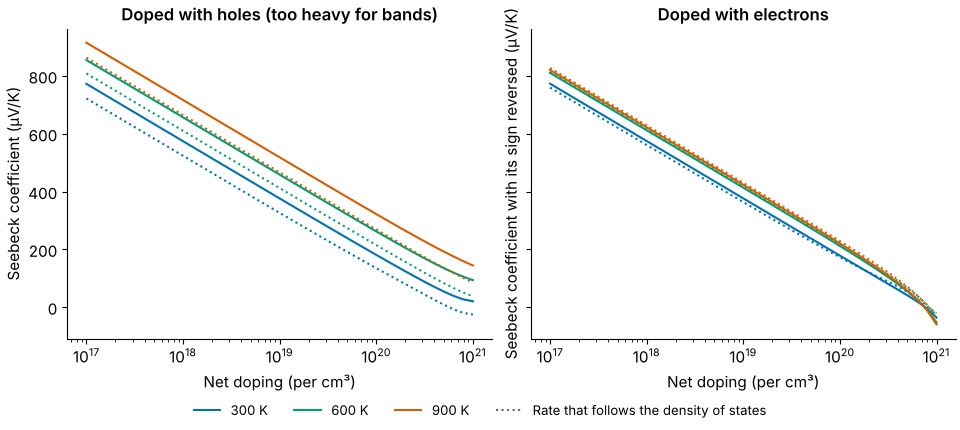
The Seebeck coefficient of RbMg2Tl4HgI10 (S253) from its bands alone, for grains side by side. Solid lines give every carrier the same time between collisions, and dotted ones a rate of scattering in proportion to the density of states. Where the carriers are too heavy for bands, the values are only formal.

With holes, which are too heavy for band transport, so that these are formal values, BoltzTraP2's sums give the following, with S in μV/K:

| T (K) | Net doping per cm³ | Fermi level into the band (eV) | S xx | S yy | S zz | Mean S | Mean S in the second model | σ/τ (S/(m s)) |
| --- | --- | --- | --- | --- | --- | --- | --- | --- |
| 300 | 10¹⁷ | −0.184 | +763 | +790 | +777 | +773 | +722 | 8.90×10¹⁴ |
| 300 | 3×10¹⁷ | −0.156 | +668 | +695 | +682 | +678 | +628 | 2.67×10¹⁵ |
| 300 | 10¹⁸ | −0.125 | +564 | +592 | +579 | +574 | +524 | 8.89×10¹⁵ |
| 300 | 3×10¹⁸ | −0.096 | +470 | +498 | +484 | +480 | +429 | 2.66×10¹⁶ |
| 300 | 10¹⁹ | −0.065 | +366 | +396 | +380 | +376 | +326 | 8.76×10¹⁶ |
| 300 | 3×10¹⁹ | −0.035 | +272 | +306 | +286 | +282 | +234 | 2.55×10¹⁷ |
| 300 | 10²⁰ | 0.000 | +170 | +219 | +184 | +181 | +135 | 7.65×10¹⁷ |
| 300 | 3×10²⁰ | +0.039 | +82 | +162 | +90 | +92 | +48 | 1.74×10¹⁸ |
| 300 | 10²¹ | +0.100 | +34 | +109 | −12 | +21 | −25 | 2.57×10¹⁸ |
| 600 | 10¹⁷ | −0.432 | +853 | +926 | +844 | +855 | +809 | 4.16×10¹⁴ |
| 600 | 3×10¹⁷ | −0.375 | +758 | +832 | +750 | +760 | +714 | 1.25×10¹⁵ |
| 600 | 10¹⁸ | −0.313 | +654 | +728 | +646 | +657 | +610 | 4.16×10¹⁵ |
| 600 | 3×10¹⁸ | −0.256 | +560 | +634 | +551 | +562 | +516 | 1.25×10¹⁶ |
| 600 | 10¹⁹ | −0.194 | +456 | +530 | +448 | +459 | +412 | 4.13×10¹⁶ |
| 600 | 3×10¹⁹ | −0.136 | +362 | +437 | +353 | +364 | +318 | 1.22×10¹⁷ |
| 600 | 10²⁰ | −0.072 | +261 | +337 | +250 | +262 | +215 | 3.85×10¹⁷ |
| 600 | 3×10²⁰ | −0.008 | +174 | +250 | +157 | +173 | +124 | 1.00×10¹⁸ |
| 600 | 10²¹ | +0.078 | +99 | +159 | +67 | +94 | +38 | 2.24×10¹⁸ |
| 900 | 10¹⁷ | −0.701 | +918 | +970 | +899 | +915 | +863 | 2.64×10¹⁴ |
| 900 | 3×10¹⁷ | −0.616 | +823 | +875 | +805 | +821 | +769 | 7.92×10¹⁴ |
| 900 | 10¹⁸ | −0.523 | +719 | +772 | +701 | +717 | +665 | 2.64×10¹⁵ |
| 900 | 3×10¹⁸ | −0.437 | +625 | +677 | +607 | +622 | +570 | 7.91×10¹⁵ |
| 900 | 10¹⁹ | −0.344 | +521 | +573 | +503 | +519 | +467 | 2.63×10¹⁶ |
| 900 | 3×10¹⁹ | −0.258 | +427 | +479 | +408 | +424 | +372 | 7.82×10¹⁶ |
| 900 | 10²⁰ | −0.163 | +325 | +376 | +306 | +322 | +269 | 2.53×10¹⁷ |
| 900 | 3×10²⁰ | −0.072 | +236 | +283 | +214 | +232 | +177 | 7.02×10¹⁷ |
| 900 | 10²¹ | +0.040 | +150 | +181 | +125 | +144 | +85 | 1.86×10¹⁸ |

With four different tenths of the k-points left out of the fit, the mean S at 300 K and 10¹⁹ holes per cm³ is +376.0, +375.6, +375.6 and +375.6.

With electrons, BoltzTraP2's sums give the following, with S in μV/K:

| T (K) | Net doping per cm³ | Fermi level into the band (eV) | S xx | S yy | S zz | Mean S | Mean S in the second model | σ/τ (S/(m s)) |
| --- | --- | --- | --- | --- | --- | --- | --- | --- |
| 300 | 10¹⁷ | −0.181 | −748 | −779 | −733 | −773 | −760 | 2.44×10¹⁵ |
| 300 | 3×10¹⁷ | −0.153 | −653 | −685 | −638 | −679 | −665 | 7.31×10¹⁵ |
| 300 | 10¹⁸ | −0.122 | −550 | −581 | −534 | −575 | −561 | 2.44×10¹⁶ |
| 300 | 3×10¹⁸ | −0.093 | −455 | −486 | −440 | −480 | −467 | 7.30×10¹⁶ |
| 300 | 10¹⁹ | −0.061 | −351 | −382 | −336 | −377 | −364 | 2.42×10¹⁷ |
| 300 | 3×10¹⁹ | −0.031 | −255 | −288 | −242 | −282 | −271 | 7.19×10¹⁷ |
| 300 | 10²⁰ | +0.007 | −147 | −184 | −140 | −179 | −173 | 2.29×10¹⁸ |
| 300 | 3×10²⁰ | +0.057 | −53 | −89 | −65 | −85 | −92 | 6.00×10¹⁸ |
| 300 | 10²¹ | +0.196 | −23 | +42 | −35 | +36 | +20 | 8.69×10¹⁸ |
| 600 | 10¹⁷ | −0.404 | −808 | −814 | −818 | −811 | −813 | 1.88×10¹⁵ |
| 600 | 3×10¹⁷ | −0.348 | −713 | −719 | −724 | −716 | −719 | 5.64×10¹⁵ |
| 600 | 10¹⁸ | −0.285 | −609 | −615 | −620 | −612 | −615 | 1.88×10¹⁶ |
| 600 | 3×10¹⁸ | −0.228 | −515 | −521 | −525 | −517 | −520 | 5.63×10¹⁶ |
| 600 | 10¹⁹ | −0.165 | −411 | −417 | −422 | −414 | −416 | 1.87×10¹⁷ |
| 600 | 3×10¹⁹ | −0.107 | −316 | −321 | −328 | −318 | −322 | 5.55×10¹⁷ |
| 600 | 10²⁰ | −0.038 | −212 | −215 | −226 | −212 | −217 | 1.78×10¹⁸ |
| 600 | 3×10²⁰ | +0.040 | −115 | −111 | −136 | −109 | −118 | 4.70×10¹⁸ |
| 600 | 10²¹ | +0.208 | +12 | +57 | +1 | +53 | +28 | 6.70×10¹⁸ |
| 900 | 10¹⁷ | −0.639 | −827 | −822 | −841 | −821 | −827 | 1.49×10¹⁵ |
| 900 | 3×10¹⁷ | −0.553 | −732 | −727 | −746 | −726 | −733 | 4.47×10¹⁵ |
| 900 | 10¹⁸ | −0.460 | −628 | −624 | −642 | −622 | −629 | 1.49×10¹⁶ |
| 900 | 3×10¹⁸ | −0.374 | −534 | −529 | −548 | −528 | −534 | 4.46×10¹⁶ |
| 900 | 10¹⁹ | −0.280 | −430 | −425 | −444 | −423 | −430 | 1.48×10¹⁷ |
| 900 | 3×10¹⁹ | −0.193 | −334 | −329 | −349 | −328 | −335 | 4.40×10¹⁷ |
| 900 | 10²⁰ | −0.093 | −228 | −222 | −243 | −221 | −229 | 1.41×10¹⁸ |
| 900 | 3×10²⁰ | +0.015 | −125 | −115 | −142 | −115 | −125 | 3.70×10¹⁸ |
| 900 | 10²¹ | +0.226 | +31 | +63 | +22 | +60 | +36 | 5.14×10¹⁸ |

With four different tenths of the k-points left out of the fit, the mean S at 300 K and 10¹⁹ electrons per cm³ is −376.6, −376.6, −376.6 and −376.5.

### Limits

The error bar on a Seebeck coefficient from the bands alone is its largest change when a tenth of the k-points is left out of the fit. That covers the sampling alone, and not the functional or the model. Along [−1 −1 0] and [−1 1 0] the electrons' mass is over 3, so their motion that way would be by hopping, and band transport's values along it aren't to be believed. Spin–orbit coupling is left out of S253, though heavy elements make up much of a band edge in the run that relaxed the cell, so that side's mass is uncertain. No power factor is given for holes. The holes' conductivity mass is over 3 electron masses, so they would go only about an atomic spacing between collisions, and band transport doesn't describe them. No power factor is given for electrons. It would need the static permittivity and the elastic constants of this cell from DFT. The holes are so heavy that they may hop, and the Seebeck coefficient of a band then doesn't apply. The bands are taken as rigid, and as they are at 0 K. Whether the crystal can be doped so far, or survives these temperatures, isn't decided here.
